# Simulated properties of CeV3SbF20, polymorph S131

The nominal charges in CeV3SbF20 are Ce +3, V +4, Sb +5 and F -1. A structure search gave the polymorphs and their orderings their names. “The learned potential” is the interatomic potential of that search. These logs supplement a report on the compound, whose other calculations supply the inputs that aren't derived here.

S131, an ordered state, as relaxed in r²SCAN+rVV10 with no U, in fractional coordinates:
P1; a 6.401, b 6.633, c 9.144, α 73.5, β 85.8, γ 69.2
Ce 0.605 0.025 0.331
V 0.074 0.533 0.404
V 0.155 0.952 0.558
V 0.570 0.631 0.048
Sb 0.475 0.231 0.880
F 0.291 0.660 0.070
F 0.586 0.759 0.198
F 0.107 0.254 0.560
F 0.799 0.647 0.483
F 0.808 0.641 0.953
F 0.374 0.212 0.086
F 0.579 0.244 0.683
F 0.378 0.383 0.367
F 0.238 0.019 0.354
F 0.994 0.440 0.269
F 0.194 0.659 0.530
F 0.458 0.902 0.583
F 0.760 0.066 0.972
F 0.105 0.862 0.747
F 0.985 0.822 0.269
F 0.430 0.949 0.901
F 0.690 0.339 0.166
F 0.528 0.504 0.871
F 0.179 0.385 0.814
F 0.859 0.056 0.484
Ce has 9 F at 2.31–2.52 Å; V has 6 F at 1.70–2.09 Å; Sb has 6 F at 1.86–1.94 Å.
By those neighbours, no two Ce share an anion; the V polyhedra share corners with one another and form isolated groups and chains; no two Sb share an anion. All the bonds between cations and anions together form sheets.

A calculation below may use another cell or other axes, or relax the structure again.

## Thermal expansion and heat capacity of polymorph S131

The phonons here are calculated in the learned interatomic potential that was used for the structure search.

A harmonic crystal doesn't expand. A real one does because its frequencies change with strain, so that straining it can lower the phonons' free energy at the cost of some elastic energy. Two routes are taken. The first expands to first order about the static structure, which gives every direction. The second finds the least of the free energy over several volumes, which also gives the bulk modulus against temperature, but it keeps the static shape of the cell at each volume. Neither includes the change of frequency that the phonons' own amplitudes bring.

### Polymorph S131

The structure (P1, 25 atoms) was taken from DFT and relaxed again in the learned potential, since phonons need a structure at rest in the forces that are used. Its volume went from 13.912 to 14.266 Å³ per atom, a change of 2.5%, and the furthest that an atom moved within the cell was 0.109 Å. The conventional cell is then a = 6.551, b = 6.612 and c = 9.168 Å, with α = 74.4°, β = 86.0° and γ = 68.9°.

The force constants come from moving each of the 25 atoms of the primitive cell by ±0.02 Å along three axes, in a supercell of 2875 atoms whose shortest repeat is 36.3 Å. On a mesh of 10×10×6 wave vectors, which avoids Γ, the frequencies reach 25.45 THz and average 9.58 THz. The lowest is 0.17 THz, so none is imaginary.

The mesh's modes are spread as follows, per atom of the crystal. Each mode is divided among the elements by their shares of its kinetic energy.

| Frequency (THz) | All | F | V | Sb | Ce |
| --- | --- | --- | --- | --- | --- |
| 0.00 to 0.85 | 0.0291 | 0.0145 | 0.0046 | 0.0064 | 0.0036 |
| 0.85 to 1.70 | 0.1231 | 0.0707 | 0.0173 | 0.0239 | 0.0112 |
| 1.70 to 2.55 | 0.1580 | 0.1047 | 0.0226 | 0.0123 | 0.0184 |
| 2.55 to 3.39 | 0.1704 | 0.1275 | 0.0196 | 0.0077 | 0.0156 |
| 3.39 to 4.24 | 0.2016 | 0.1480 | 0.0179 | 0.0095 | 0.0262 |
| 4.24 to 5.09 | 0.2069 | 0.1653 | 0.0193 | 0.0045 | 0.0178 |
| 5.09 to 5.94 | 0.2251 | 0.1940 | 0.0174 | 0.0023 | 0.0114 |
| 5.94 to 6.79 | 0.1336 | 0.1172 | 0.0115 | 0.0019 | 0.0030 |
| 6.79 to 7.64 | 0.1769 | 0.1495 | 0.0172 | 0.0070 | 0.0033 |
| 7.64 to 8.49 | 0.1513 | 0.1282 | 0.0171 | 0.0034 | 0.0026 |
| 8.49 to 9.33 | 0.1741 | 0.1492 | 0.0162 | 0.0063 | 0.0024 |
| 9.33 to 10.18 | 0.2027 | 0.1768 | 0.0179 | 0.0056 | 0.0024 |
| 10.18 to 11.03 | 0.1624 | 0.1435 | 0.0132 | 0.0049 | 0.0008 |
| 11.03 to 11.88 | 0.0608 | 0.0526 | 0.0077 | 0.0002 | 0.0003 |
| 11.88 to 12.73 | 0.0240 | 0.0196 | 0.0044 | 0.0000 | 0.0000 |
| 12.73 to 13.58 | 0.0151 | 0.0099 | 0.0051 | 0.0000 | 0.0000 |
| 13.58 to 14.43 | 0.0695 | 0.0604 | 0.0089 | 0.0000 | 0.0001 |
| 14.43 to 15.27 | 0.0355 | 0.0310 | 0.0043 | 0.0000 | 0.0002 |
| 15.27 to 16.12 | 0.0233 | 0.0187 | 0.0045 | 0.0001 | 0.0001 |
| 16.12 to 16.97 | 0.1035 | 0.0830 | 0.0191 | 0.0012 | 0.0002 |
| 16.97 to 17.82 | 0.1095 | 0.0873 | 0.0192 | 0.0028 | 0.0002 |
| 17.82 to 18.67 | 0.0731 | 0.0588 | 0.0125 | 0.0016 | 0.0001 |
| 18.67 to 19.52 | 0.0476 | 0.0382 | 0.0078 | 0.0015 | 0.0001 |
| 19.52 to 20.36 | 0.0671 | 0.0574 | 0.0078 | 0.0018 | 0.0000 |
| 20.36 to 21.21 | 0.0160 | 0.0127 | 0.0032 | 0.0001 | 0.0000 |
| 21.21 to 22.06 | 0.0859 | 0.0759 | 0.0023 | 0.0076 | 0.0000 |
| 22.06 to 22.91 | 0.0341 | 0.0266 | 0.0004 | 0.0071 | 0.0000 |
| 22.91 to 23.76 | 0.0287 | 0.0206 | 0.0080 | 0.0000 | 0.0000 |
| 23.76 to 24.61 | 0.0555 | 0.0369 | 0.0184 | 0.0001 | 0.0000 |
| 24.61 to 25.46 | 0.0359 | 0.0214 | 0.0142 | 0.0002 | 0.0000 |

#### Heat capacity and entropy

With x = hν/kT, a mode adds k·x²eˣ/(eˣ − 1)² to the heat capacity, k[x/(eˣ − 1) − ln(1 − e⁻ˣ)] to the entropy, and hν/2 + kT ln(1 − e⁻ˣ) to the free energy. These are averaged over the mesh, and given per atom. The mean square frequency is 133.00 THz², which corresponds to a Debye temperature of (h/k)·√(5⟨ν²⟩/3) = 715 K.

| T (K) | Free energy (meV) | Energy (meV) | Entropy (k) | Cv (k) | Cv (J/(g K)) |
| --- | --- | --- | --- | --- | --- |
| 0 | 59.44 | 59.44 | 0.0000 | 0.0000 | 0.0000 |
| 30 | 59.34 | 59.65 | 0.1225 | 0.2391 | 0.0626 |
| 40 | 59.19 | 59.92 | 0.2099 | 0.3763 | 0.0984 |
| 50 | 58.97 | 60.30 | 0.3092 | 0.5197 | 0.1359 |
| 75 | 58.01 | 61.81 | 0.5871 | 0.8700 | 0.2276 |
| 100 | 56.43 | 64.02 | 0.8808 | 1.1781 | 0.3082 |
| 125 | 54.22 | 66.85 | 1.1723 | 1.4367 | 0.3758 |
| 150 | 51.39 | 70.18 | 1.4539 | 1.6525 | 0.4322 |
| 200 | 43.97 | 78.06 | 1.9777 | 1.9859 | 0.5194 |
| 250 | 34.42 | 87.16 | 2.4478 | 2.2236 | 0.5816 |
| 300 | 22.95 | 97.13 | 2.8692 | 2.3945 | 0.6263 |
| 350 | 9.76 | 107.72 | 3.2481 | 2.5189 | 0.6589 |
| 400 | −4.99 | 118.79 | 3.5908 | 2.6109 | 0.6829 |
| 450 | −21.14 | 130.19 | 3.9025 | 2.6801 | 0.7010 |
| 500 | −38.58 | 141.86 | 4.1878 | 2.7332 | 0.7149 |
| 600 | −76.90 | 165.75 | 4.6931 | 2.8071 | 0.7343 |
| 700 | −119.27 | 190.16 | 5.1297 | 2.8547 | 0.7467 |
| 800 | −165.16 | 214.91 | 5.5131 | 2.8869 | 0.7551 |
| 900 | −214.16 | 239.89 | 5.8545 | 2.9096 | 0.7611 |
| 1000 | −265.96 | 265.04 | 6.1620 | 2.9262 | 0.7654 |

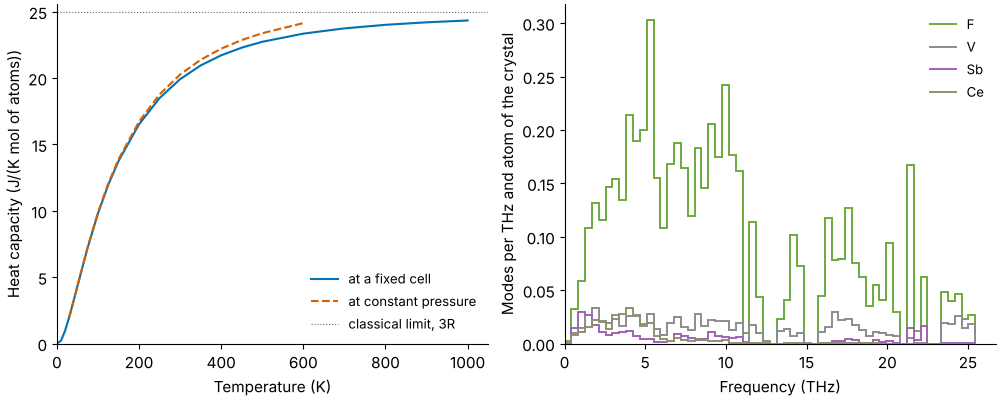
The lattice's heat capacity in S131 (left), and the density of the phonons from which it comes, divided among the elements by their shares of each mode's kinetic energy (right). The curve at constant pressure ends before the strain from warming passes 1.7% in the mean or 3% in one direction.

#### Stiffness

The cell was strained by ±0.6% in each of the six Voigt directions, with shears as engineering strains, and its atoms were relaxed each time. x, y and z are the Cartesian axes in which the conventional cell's unit vectors are a = (1.000, 0.000, 0.001), b = (0.360, 0.933, 0.000), c = (0.069, 0.262, 0.963). Stresses are in GPa, and positive in tension.

| Strain | xx | yy | zz | yz | xz | xy | Energy (meV/atom) | Largest shift (Å) |
| --- | --- | --- | --- | --- | --- | --- | --- | --- |
| +xx | 0.178 | 0.119 | 0.078 | 0.031 | 0.019 | −0.009 | 0.048 | 0.017 |
| −xx | −0.182 | −0.125 | −0.084 | −0.033 | −0.020 | 0.007 | 0.049 | 0.017 |
| +yy | 0.118 | 0.555 | 0.071 | −0.013 | 0.007 | 0.001 | 0.152 | 0.021 |
| −yy | −0.127 | −0.568 | −0.079 | 0.016 | −0.006 | 0.001 | 0.154 | 0.021 |
| +zz | 0.076 | 0.071 | 0.127 | 0.001 | 0.011 | 0.001 | 0.035 | 0.029 |
| −zz | −0.086 | −0.080 | −0.142 | 0.001 | −0.013 | −0.001 | 0.038 | 0.028 |
| +yz | 0.030 | −0.016 | −0.003 | 0.078 | 0.003 | 0.005 | 0.024 | 0.017 |
| −yz | −0.034 | 0.012 | −0.002 | −0.076 | −0.004 | −0.005 | 0.023 | 0.017 |
| +xz | 0.018 | 0.005 | 0.010 | 0.003 | 0.042 | 0.023 | 0.014 | 0.017 |
| −xz | −0.021 | −0.008 | −0.014 | −0.004 | −0.044 | −0.024 | 0.015 | 0.016 |
| +xy | −0.009 | −0.001 | 0.000 | 0.005 | 0.023 | 0.149 | 0.043 | 0.011 |
| −xy | 0.007 | −0.001 | −0.002 | −0.005 | −0.023 | −0.148 | 0.043 | 0.011 |

Each column of the stiffness is the difference between two such stresses over 0.012. So C₁₁ = (0.178 − (−0.182))/0.012 = 30.0 GPa. Making the matrix symmetric and giving it the relaxed structure's symmetry changes no entry by more than 0.1 GPa.

| C (GPa) | xx | yy | zz | yz | xz | xy |
| --- | --- | --- | --- | --- | --- | --- |
| xx | 30.0 | 20.4 | 13.5 | 5.3 | 3.3 | −1.3 |
| yy | 20.4 | 93.5 | 12.6 | −2.4 | 1.1 | 0.0 |
| zz | 13.5 | 12.6 | 22.5 | 0.0 | 2.0 | 0.2 |
| yz | 5.3 | −2.4 | 0.0 | 12.8 | 0.6 | 0.9 |
| xz | 3.3 | 1.1 | 2.0 | 0.6 | 7.1 | 3.9 |
| xy | −1.3 | 0.0 | 0.2 | 0.9 | 3.9 | 24.8 |

Its least eigenvalue is 5.7 GPa, so it resists every strain. Its inverse is the compliance S, and one over the sum of S's upper left nine entries is the static bulk modulus under even pressure, 18.0 GPa.

#### Grüneisen parameters

The force constants were calculated again in each of the twelve strained cells. A mode with eigenvector e and angular frequency ω then has γᵢ = −⟨e|∂D/∂εᵢ|e⟩/(2ω²) = −∂ln ω/∂εᵢ, where D is the dynamical matrix, and its volume parameter is the mean of γ along x, y and z. The optical modes at Γ are these. Modes within 0.005 THz share their mean. No separate long-range electric term is added to the phonons, so the splitting of longitudinal from transverse optical modes is missing at Γ and rough near it.

| Mode | THz | Mostly | γ xx | γ yy | γ zz | γ volume |
| --- | --- | --- | --- | --- | --- | --- |
| 4 | 1.28 | F 51% | 2.52 | 3.71 | 5.78 | 4.00 |
| 5 | 1.87 | F 68% | 1.89 | 3.40 | 3.14 | 2.81 |
| 6 | 1.94 | F 69% | 3.21 | 5.70 | 3.33 | 4.08 |
| 7 | 2.06 | F 74% | 1.23 | 2.62 | 1.65 | 1.83 |
| 8 | 2.48 | F 92% | 1.77 | 1.32 | 1.52 | 1.54 |
| 9 | 2.87 | F 84% | 0.32 | 0.76 | 1.88 | 0.99 |
| 10 | 2.93 | F 67% | 0.45 | 0.93 | 0.68 | 0.69 |
| 11 | 3.21 | F 68% | 0.31 | 0.61 | 2.04 | 0.99 |
| 12 | 3.33 | F 54% | 1.10 | 0.65 | 0.66 | 0.80 |
| 13 | 3.71 | F 84% | 0.63 | 0.88 | 0.69 | 0.74 |
| 14 | 3.76 | F 73% | 0.02 | 1.13 | 0.55 | 0.57 |
| 15 | 3.95 | F 79% | 0.64 | 1.72 | 0.48 | 0.94 |
| 16 | 4.01 | F 76% | −0.05 | 0.61 | 0.57 | 0.38 |
| 17 | 4.07 | F 70% | 1.07 | 1.33 | 0.77 | 1.06 |
| 18 | 4.31 | F 86% | 0.30 | 0.98 | 0.72 | 0.67 |
| 19 | 4.39 | F 58% | 0.65 | −0.50 | 0.68 | 0.28 |
| 20 | 4.57 | F 79% | 0.11 | 0.26 | 0.60 | 0.32 |
| 21 | 4.70 | F 95% | 0.55 | 1.92 | 0.51 | 0.99 |
| 22 | 5.03 | F 86% | 0.79 | 0.91 | 0.64 | 0.78 |
| 23 | 5.12 | F 92% | 0.85 | 0.19 | 0.43 | 0.49 |
| 24 | 5.22 | F 87% | 0.63 | 1.26 | 0.27 | 0.72 |
| 25 | 5.36 | F 88% | 0.77 | 1.49 | 0.74 | 1.00 |
| 26 | 5.45 | F 78% | 1.22 | 2.34 | 0.74 | 1.44 |
| 27 | 5.78 | F 83% | 0.85 | 0.91 | 0.47 | 0.74 |
| 28 | 5.83 | F 85% | −0.02 | 0.16 | 0.36 | 0.17 |
| 29 | 5.96 | F 90% | 0.20 | 0.80 | 0.37 | 0.46 |
| 30 | 6.30 | F 90% | 0.24 | 0.28 | 0.37 | 0.30 |
| 31 | 6.47 | F 69% | 0.27 | 0.74 | 0.01 | 0.34 |
| 32 | 6.78 | F 80% | 0.41 | 0.98 | 0.30 | 0.56 |
| 33 | 6.88 | F 93% | 0.26 | 1.07 | 0.13 | 0.48 |
| 34 | 7.14 | F 92% | 0.11 | 1.43 | 0.03 | 0.53 |
| 35 | 7.21 | F 85% | 0.39 | 0.93 | 0.40 | 0.57 |
| 36 | 7.44 | F 87% | 0.34 | 0.55 | 0.38 | 0.42 |
| 37 | 7.66 | F 88% | 0.20 | 0.59 | 0.28 | 0.36 |
| 38 | 8.17 | F 87% | 0.51 | 0.10 | 0.09 | 0.23 |
| 39 | 8.35 | F 87% | 0.41 | 1.41 | 0.30 | 0.71 |
| 40 | 8.64 | F 90% | 0.18 | 0.69 | 0.02 | 0.30 |
| 41 | 8.74 | F 78% | 0.69 | 0.61 | 0.33 | 0.54 |
| 42 | 8.93 | F 91% | 0.19 | 1.04 | 0.26 | 0.50 |
| 43 | 9.01 | F 84% | 0.08 | 0.44 | 0.14 | 0.22 |
| 44 | 9.21 | F 87% | 0.32 | 1.06 | −0.08 | 0.43 |
| 45 | 9.48 | F 92% | 0.24 | 0.66 | 0.12 | 0.34 |
| 46 | 9.77 | F 71% | 0.27 | 0.55 | 0.05 | 0.29 |
| 47 | 9.83 | F 92% | 0.57 | 0.57 | 0.40 | 0.51 |
| 48 | 9.93 | F 87% | 0.47 | 0.74 | 0.31 | 0.51 |
| 49 | 10.10 | F 93% | 0.29 | 0.29 | 0.39 | 0.32 |
| 50 | 10.41 | F 90% | 0.29 | 0.59 | 0.07 | 0.32 |
| 51 | 10.56 | F 89% | 0.39 | 0.98 | 0.23 | 0.53 |
| 52 | 10.76 | F 85% | 0.25 | 1.00 | 0.09 | 0.45 |
| 53 | 10.90 | F 93% | 0.38 | 0.97 | 0.06 | 0.47 |
| 54 | 11.65 | F 83% | 0.19 | 0.36 | 0.10 | 0.22 |
| 55 | 12.31 | F 82% | −0.03 | 1.23 | 0.01 | 0.41 |
| 56 | 13.20 | F 63% | 0.12 | 2.17 | 0.57 | 0.96 |
| 57 | 13.94 | F 93% | 0.45 | 1.29 | 0.13 | 0.63 |
| 58 | 14.40 | F 92% | 0.03 | 0.19 | 0.30 | 0.17 |
| 59 | 16.11 | F 79% | 0.49 | 0.61 | 0.30 | 0.47 |
| 60 | 16.15 | F 93% | 0.25 | 0.78 | 0.29 | 0.44 |
| 61 | 16.73 | F 68% | 0.43 | 0.61 | 0.14 | 0.39 |
| 62 | 16.84 | F 74% | 0.40 | 0.69 | 0.17 | 0.42 |
| 63 | 17.31 | F 66% | 0.27 | 0.90 | −0.06 | 0.37 |
| 64 | 17.59 | F 94% | 0.10 | 0.36 | 0.21 | 0.22 |
| 65 | 17.92 | F 77% | 0.14 | 0.49 | 0.23 | 0.29 |
| 66 | 18.47 | F 83% | 0.25 | 0.37 | 0.15 | 0.26 |
| 67 | 19.11 | F 77% | 0.31 | 0.51 | 0.05 | 0.29 |
| 68 | 19.44 | F 86% | 0.13 | 0.30 | 0.16 | 0.20 |
| 69 | 20.20 | F 97% | 0.00 | 0.20 | 0.12 | 0.11 |
| 70 | 21.30 | F 85% | 0.25 | −0.04 | 0.12 | 0.11 |
| 71 | 21.45 | F 95% | 0.06 | −0.07 | 0.05 | 0.02 |
| 72 | 22.03 | F 79% | −0.02 | 0.17 | 0.08 | 0.08 |
| 73 | 23.80 | F 73% | 0.03 | 0.37 | −0.10 | 0.10 |
| 74 | 24.24 | F 64% | 0.00 | −0.03 | 0.02 | 0.00 |
| 75 | 24.49 | F 62% | 0.07 | 0.02 | 0.02 | 0.04 |

Over the whole mesh, with the branches numbered by frequency at each wave vector:

| Branch | Range (THz) | Mean γ | Its standard deviation | Heat capacity at 300 K (k) | Mostly |
| --- | --- | --- | --- | --- | --- |
| 1 | 0.17 to 1.27 | 2.81 | 1.26 | 0.998 | F 53% |
| 2 | 0.24 to 1.44 | 2.33 | 1.08 | 0.997 | F 54% |
| 3 | 0.43 to 1.62 | 2.84 | 0.83 | 0.996 | F 57% |
| 4 | 1.14 to 1.82 | 2.44 | 0.66 | 0.994 | F 62% |
| 5 | 1.68 to 1.98 | 2.37 | 0.66 | 0.993 | F 64% |
| 6 | 1.88 to 2.21 | 2.29 | 0.78 | 0.991 | F 64% |
| 7 | 2.07 to 2.48 | 1.82 | 0.52 | 0.989 | F 66% |
| 8 | 2.30 to 2.68 | 1.66 | 0.53 | 0.987 | F 72% |
| 9 | 2.66 to 2.90 | 0.78 | 0.27 | 0.984 | F 78% |
| 10 | 2.83 to 3.08 | 0.86 | 0.27 | 0.982 | F 79% |
| 11 | 3.00 to 3.26 | 0.84 | 0.36 | 0.980 | F 73% |
| 12 | 3.14 to 3.49 | 0.78 | 0.23 | 0.977 | F 70% |
| 13 | 3.29 to 3.78 | 0.77 | 0.24 | 0.974 | F 72% |
| 14 | 3.53 to 3.89 | 0.81 | 0.22 | 0.971 | F 73% |
| 15 | 3.76 to 3.98 | 0.63 | 0.19 | 0.969 | F 73% |
| 16 | 3.90 to 4.12 | 0.70 | 0.18 | 0.966 | F 78% |
| 17 | 4.04 to 4.25 | 0.71 | 0.19 | 0.964 | F 72% |
| 18 | 4.21 to 4.47 | 0.59 | 0.13 | 0.961 | F 78% |
| 19 | 4.33 to 4.66 | 0.61 | 0.12 | 0.958 | F 74% |
| 20 | 4.49 to 4.79 | 0.63 | 0.15 | 0.956 | F 77% |
| 21 | 4.67 to 4.92 | 0.58 | 0.14 | 0.953 | F 82% |
| 22 | 4.91 to 5.10 | 0.72 | 0.14 | 0.948 | F 87% |
| 23 | 5.04 to 5.21 | 0.68 | 0.17 | 0.946 | F 88% |
| 24 | 5.16 to 5.34 | 0.79 | 0.21 | 0.943 | F 88% |
| 25 | 5.27 to 5.42 | 1.10 | 0.19 | 0.941 | F 84% |
| 26 | 5.36 to 5.52 | 0.98 | 0.27 | 0.939 | F 82% |
| 27 | 5.68 to 5.90 | 0.52 | 0.10 | 0.931 | F 89% |
| 28 | 5.84 to 5.97 | 0.42 | 0.09 | 0.929 | F 86% |
| 29 | 5.96 to 6.20 | 0.51 | 0.15 | 0.925 | F 89% |
| 30 | 6.30 to 6.55 | 0.46 | 0.11 | 0.916 | F 91% |
| 31 | 6.45 to 6.74 | 0.31 | 0.04 | 0.911 | F 84% |
| 32 | 6.72 to 7.00 | 0.42 | 0.09 | 0.905 | F 80% |
| 33 | 6.86 to 7.20 | 0.38 | 0.13 | 0.901 | F 84% |
| 34 | 7.09 to 7.41 | 0.37 | 0.14 | 0.896 | F 85% |
| 35 | 7.21 to 7.56 | 0.58 | 0.11 | 0.891 | F 87% |
| 36 | 7.44 to 7.85 | 0.48 | 0.09 | 0.885 | F 87% |
| 37 | 7.64 to 7.99 | 0.42 | 0.08 | 0.880 | F 86% |
| 38 | 7.99 to 8.26 | 0.43 | 0.07 | 0.870 | F 83% |
| 39 | 8.13 to 8.43 | 0.48 | 0.10 | 0.865 | F 86% |
| 40 | 8.35 to 8.69 | 0.48 | 0.08 | 0.859 | F 81% |
| 41 | 8.62 to 8.84 | 0.34 | 0.05 | 0.852 | F 88% |
| 42 | 8.87 to 9.09 | 0.40 | 0.09 | 0.845 | F 89% |
| 43 | 8.98 to 9.18 | 0.27 | 0.05 | 0.842 | F 86% |
| 44 | 9.20 to 9.44 | 0.38 | 0.03 | 0.834 | F 82% |
| 45 | 9.40 to 9.63 | 0.42 | 0.05 | 0.828 | F 85% |
| 46 | 9.62 to 9.79 | 0.34 | 0.04 | 0.821 | F 83% |
| 47 | 9.73 to 9.87 | 0.43 | 0.08 | 0.818 | F 90% |
| 48 | 9.90 to 10.04 | 0.38 | 0.04 | 0.813 | F 90% |
| 49 | 10.06 to 10.25 | 0.32 | 0.05 | 0.807 | F 88% |
| 50 | 10.34 to 10.55 | 0.42 | 0.05 | 0.797 | F 92% |
| 51 | 10.45 to 10.67 | 0.32 | 0.11 | 0.793 | F 90% |
| 52 | 10.68 to 10.87 | 0.49 | 0.08 | 0.785 | F 86% |
| 53 | 10.84 to 11.09 | 0.63 | 0.09 | 0.778 | F 86% |
| 54 | 11.49 to 11.85 | 0.33 | 0.08 | 0.755 | F 86% |
| 55 | 11.75 to 12.32 | 0.38 | 0.05 | 0.742 | F 84% |
| 56 | 13.23 to 14.05 | 0.70 | 0.16 | 0.680 | F 71% |
| 57 | 13.96 to 14.44 | 0.49 | 0.09 | 0.660 | F 94% |
| 58 | 14.38 to 14.87 | 0.35 | 0.10 | 0.646 | F 88% |
| 59 | 15.82 to 16.33 | 0.48 | 0.03 | 0.592 | F 82% |
| 60 | 16.14 to 16.49 | 0.43 | 0.03 | 0.585 | F 90% |
| 61 | 16.62 to 16.82 | 0.43 | 0.03 | 0.569 | F 70% |
| 62 | 16.84 to 17.37 | 0.35 | 0.05 | 0.555 | F 76% |
| 63 | 17.23 to 17.60 | 0.31 | 0.05 | 0.543 | F 81% |
| 64 | 17.60 to 17.89 | 0.27 | 0.04 | 0.532 | F 82% |
| 65 | 17.73 to 18.37 | 0.29 | 0.04 | 0.523 | F 79% |
| 66 | 18.25 to 18.97 | 0.24 | 0.02 | 0.502 | F 82% |
| 67 | 18.95 to 19.60 | 0.25 | 0.02 | 0.479 | F 80% |
| 68 | 19.45 to 20.18 | 0.18 | 0.04 | 0.457 | F 82% |
| 69 | 20.18 to 20.74 | 0.15 | 0.04 | 0.442 | F 87% |
| 70 | 21.31 to 21.44 | 0.08 | 0.04 | 0.409 | F 89% |
| 71 | 21.42 to 21.67 | 0.07 | 0.04 | 0.406 | F 89% |
| 72 | 22.04 to 22.20 | 0.07 | 0.01 | 0.386 | F 78% |
| 73 | 23.63 to 23.86 | 0.08 | 0.01 | 0.339 | F 72% |
| 74 | 23.96 to 24.47 | 0.03 | 0.02 | 0.325 | F 66% |
| 75 | 24.45 to 25.45 | 0.03 | 0.02 | 0.305 | F 60% |

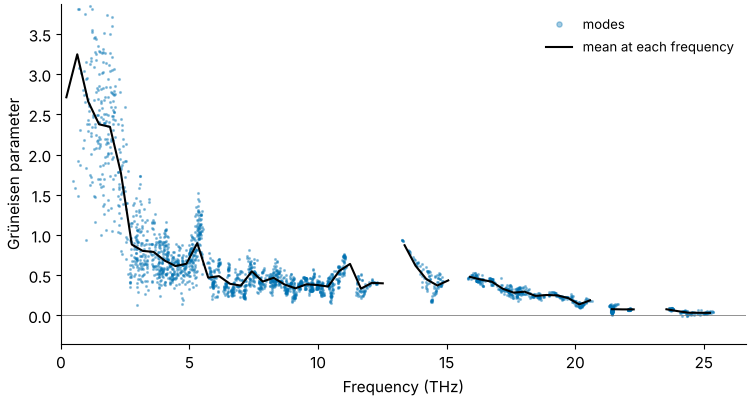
The volume Grüneisen parameters of 2,500 modes of S131 picked at random from the mesh, of which 16 lie outside the plot. A positive one softens as the crystal swells. Modes with a negative one hold 0.1% of the heat capacity at 300 K.

#### Expansion to first order

Warming at a fixed cell builds up a thermal pressure, positive in compression, whose slope with temperature is Σ c·γᵢ/V over the modes, where c is a mode's heat capacity. Letting the cell yield turns that into α = S·Σ c·γ/V. At 300 K, Cv = 2.3945 k per atom and V = 14.266 Å³ per atom, so Cv/V = 2.3174 MPa/K.

| Direction | γ, weighted by heat capacity | Thermal pressure's slope (MPa/K) | α (10⁻⁶/K) |
| --- | --- | --- | --- |
| xx | 0.537 | 1.245 | 5.86 |
| yy | 1.061 | 2.458 | 17.60 |
| zz | 0.648 | 1.503 | 51.58 |
| yz | −0.047 | −0.109 | −8.88 |
| xz | 0.132 | 0.305 | 21.32 |
| xy | 0.084 | 0.194 | 4.76 |

The first three add up to a volume coefficient of 75.0×10⁻⁶/K, and the shears are engineering strains. The tensor's principal values are 2.8, 17.9, 54.3×10⁻⁶/K. Zero-point motion alone swells the static cell by 0.97% in volume. The heat capacity at constant pressure adds T·V·α·C·α, which is 0.0423 k per atom at 300 K.

| T (K) | γ = αBV/Cv | α along a (10⁻⁶/K) | along b | along c | α volume | Volume over the static one (%) | Cp (J/(K mol of atoms)) |
| --- | --- | --- | --- | --- | --- | --- | --- |
| 30 | 1.831 | −1.29 | 2.23 | 20.62 | 23.58 | 0.996 | 1.992 |
| 40 | 1.533 | −1.24 | 3.52 | 26.26 | 31.06 | 1.023 | 3.137 |
| 50 | 1.328 | −0.96 | 4.73 | 30.51 | 37.16 | 1.057 | 4.336 |
| 75 | 1.030 | 0.20 | 7.44 | 37.23 | 48.26 | 1.165 | 7.270 |
| 100 | 0.877 | 1.45 | 9.74 | 40.89 | 55.63 | 1.296 | 9.860 |
| 125 | 0.786 | 2.51 | 11.63 | 43.10 | 60.81 | 1.442 | 12.042 |
| 150 | 0.726 | 3.37 | 13.16 | 44.58 | 64.62 | 1.599 | 13.869 |
| 200 | 0.652 | 4.58 | 15.35 | 46.44 | 69.76 | 1.936 | 16.713 |
| 250 | 0.609 | 5.35 | 16.75 | 47.56 | 72.95 | 2.293 | 18.764 |
| 300 | 0.582 | 5.87 | 17.68 | 48.28 | 75.04 | 2.663 | 20.261 |
| 350 | 0.564 | 6.23 | 18.32 | 48.76 | 76.48 | 3.042 | 21.370 |
| 400 | 0.551 | 6.49 | 18.77 | 49.10 | 77.49 | 3.427 | 22.209 |
| 450 | 0.542 | 6.69 | 19.10 | 49.35 | 78.23 | 3.817 | 22.858 |
| 500 | 0.535 | 6.83 | 19.34 | 49.54 | 78.78 | 4.209 | 23.372 |
| 600 | 0.526 | 7.03 | 19.67 | 49.79 | 79.53 | 5.001 | 24.132 |

Under 30 K the mesh is too coarse for the few modes that count. By 700 K the strain from warming has passed 1.7% in the mean or 3% in one direction, and a theory of first order gives no value.

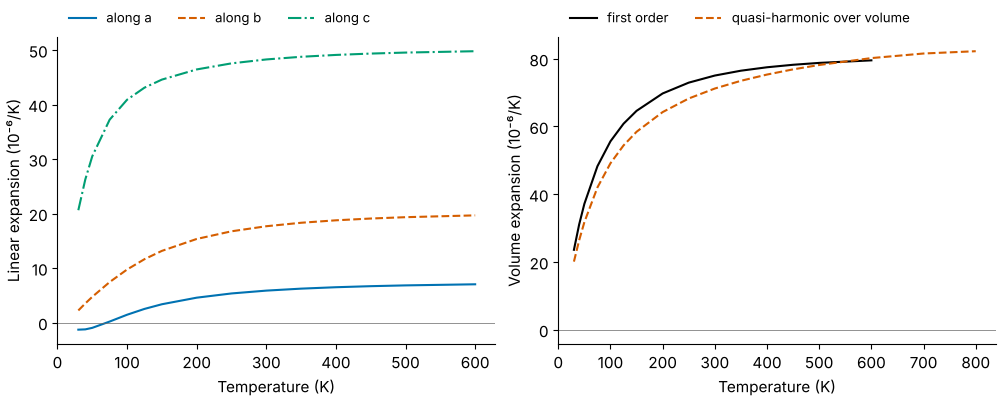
The coefficients of thermal expansion of S131, along the conventional cell's axes to first order (left) and of its volume (right). The first-order curves end before the strain from warming passes 1.7% in the mean or 3% in one direction. The quasi-harmonic curve ends where its least free energy leaves the volumes in the fit, or at 1,000 K.

#### The quasi-harmonic approximation over volume

At each of these volumes the cell's shape and the atoms were relaxed in the static potential, and the phonons were calculated again. Energies are in meV per atom, the static one being measured from the static minimum.

| Change (%) | Volume (Å³/atom) | Static energy | Static pressure (GPa) | Lowest mode (THz) | Mean (THz) | Phonons' free energy at 0 K | 300 K | 600 K | 900 K | In the fit |
| --- | --- | --- | --- | --- | --- | --- | --- | --- | --- | --- |
| −3.5 | 13.767 | 1.13 | 0.774 | 0.18 | 9.675 | 60.02 | 24.31 | −74.39 | −210.46 | yes |
| −2.0 | 13.981 | 0.35 | 0.406 | 0.18 | 9.633 | 59.76 | 23.76 | −75.39 | −211.93 | yes |
| −1.0 | 14.123 | 0.08 | 0.192 | 0.17 | 9.607 | 59.60 | 23.38 | −76.09 | −212.97 | yes |
| 0.0 | 14.266 | 0.00 | 0.000 | 0.17 | 9.581 | 59.44 | 22.95 | −76.90 | −214.16 | yes |
| 1.0 | 14.409 | 0.08 | −0.168 | 0.17 | 9.558 | 59.29 | 22.55 | −77.66 | −215.29 | yes |
| 2.0 | 14.551 | 0.29 | −0.313 | 0.17 | 9.537 | 59.16 | 22.19 | −78.33 | −216.28 | yes |
| 3.5 | 14.765 | 0.83 | −0.489 | 0.15 | 9.511 | 59.00 | 21.70 | −79.26 | −217.66 | yes |
| 5.0 | 14.979 | 1.58 | −0.621 | 0.15 | 9.490 | 58.87 | 21.30 | −80.02 | −218.79 | yes |
| 7.0 | 15.265 | 2.80 | −0.732 | 0.09 | 9.469 | 58.74 | 20.79 | −80.99 | −220.23 | yes |
| 9.5 | 15.621 | 4.49 | −0.769 | 0.18i | 9.453 | 58.64 | 20.32 | −81.86 | −221.49 | no |

Modes that are imaginary or under 0.1 THz are left out of the sums, and take their entropy with them. So the fit uses the longest run of volumes round the static one in which a real lowest mode keeps a third of its frequency, the share that is left out changes by under 0.05%, the cell relaxed, and the results lie on smooth curves.

The static energy is fitted by a third-order Birch–Murnaghan curve, which gives the calculated pressures within 0.02 GPa, and the phonons' free energy by a parabola, which misses it at 300 K by at most 0.063 meV per atom. Their sum F is least at the equilibrium volume. There B = V·∂²F/∂V², α = (∂s/∂V)/B with s the entropy, and Cp = Cv + T·V·B·α².

| T (K) | Volume (Å³/atom) | B (GPa) | α volume (10⁻⁶/K) | The same to first order | Cp (J/(K mol of atoms)) |
| --- | --- | --- | --- | --- | --- |
| 0 | 14.3924 | 17.3 | 0.0 | 0.0 | 0.000 |
| 50 | 14.4036 | 17.1 | 31.8 | 37.2 | 4.365 |
| 75 | 14.4171 | 16.9 | 42.0 | 48.3 | 7.292 |
| 100 | 14.4336 | 16.6 | 49.1 | 55.6 | 9.870 |
| 125 | 14.4523 | 16.4 | 54.4 | 60.8 | 12.038 |
| 150 | 14.4729 | 16.2 | 58.4 | 64.6 | 13.851 |
| 200 | 14.5175 | 15.7 | 64.3 | 69.8 | 16.663 |
| 250 | 14.5658 | 15.2 | 68.3 | 72.9 | 18.679 |
| 300 | 14.6167 | 14.8 | 71.2 | 75.0 | 20.140 |
| 350 | 14.6695 | 14.3 | 73.5 | 76.5 | 21.213 |
| 400 | 14.7242 | 13.9 | 75.3 | 77.5 | 22.015 |
| 450 | 14.7803 | 13.4 | 76.9 | 78.2 | 22.627 |
| 500 | 14.8376 | 13.0 | 78.2 | 78.8 | 23.102 |
| 600 | 14.9560 | 12.2 | 80.2 | 79.5 | 23.782 |
| 700 | 15.0773 | 11.4 | 81.6 | none | 24.235 |
| 800 | 15.2013 | 10.8 | 82.2 | none | 24.549 |

By 900 K the least free energy has left the volumes in the fit, and no value is given.

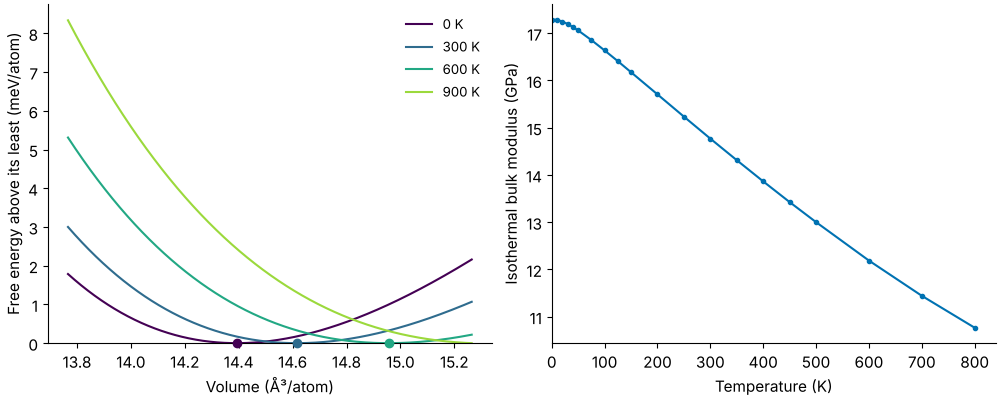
The fitted quasi-harmonic free energy of S131 against volume, each curve measured from its own lowest value, with a dot on each minimum that lies inside the range (left). The bulk modulus is the curvature at the minimum (right).

#### Error bars

The first-order calculation was repeated with a supercell of 1300 atoms, a mesh of 8×8×4 and strains of ±1.0%. Its lowest mode is 0.18 THz. At 300 K the two runs give the following.

| Run | α along a (10⁻⁶/K) | along b | along c | α volume | γ = αBV/Cv | Static B (GPa) | Cp (J/(K mol of atoms)) | Entropy (J/(K mol of atoms)) |
| --- | --- | --- | --- | --- | --- | --- | --- | --- |
| Main | 5.87 | 17.68 | 48.28 | 75.04 | 0.58 | 17.97 | 20.26 | 23.86 |
| Repeated | −0.14 | 18.43 | 51.61 | 72.66 | 0.56 | 18.00 | 20.26 | 23.86 |

The fit over volume was repeated without an outer volume.

| Fit | B (GPa) | α volume (10⁻⁶/K) |
| --- | --- | --- |
| All volumes | 14.77 | 71.21 |
| Without the smallest | 15.49 | 68.89 |
| Without the largest | 14.47 | 74.67 |

| Value | Source | Arithmetic | Change |
| --- | --- | --- | --- |
| Volume expansion, first order (10⁻⁶/K) | supercell, mesh and strain | 72.66 − 75.04 | −2.38 |
| Volume expansion, first order (10⁻⁶/K) | the two theories | 71.21 − 75.04 | −3.83 |
| Volume expansion, quasi-harmonic over volume (10⁻⁶/K) | the two theories | 75.04 − 71.21 | 3.83 |
| Volume expansion, quasi-harmonic over volume (10⁻⁶/K) | the fit's range | 74.67 − 71.21 | 3.46 |
| Grüneisen parameter, αBV/Cv | supercell, mesh and strain | 0.56 − 0.58 | −0.02 |
| Grüneisen parameter, αBV/Cv | the two theories | −3.83 × 0.0078, which is BV/Cv in 10⁶ K | −0.03 |
| Cp (J/(K mol of atoms)) | supercell, mesh and strain | 20.26 − 20.26 | 0.00 |
| Cp (J/(K mol of atoms)) | the expansion's bar | 2 × 4.51/75.04 × 0.35, which is Cp − Cv | 0.04 |
| Vibrational entropy (J/(K mol of atoms)) | supercell, mesh and strain | 23.86 − 23.86 | 0.00 |
| Static bulk modulus (GPa) | supercell, mesh and strain | 18.00 − 17.97 | 0.03 |
| Bulk modulus, quasi-harmonic over volume (GPa) | the fit's range | 15.49 − 14.77 | 0.72 |

A value's bar is the root of the sum of the squares of its changes, and at least one in the last place that is printed.

### The polymorph's values

| At 300 K | Value | Error bar | The bar covers |
| --- | --- | --- | --- |
| Volume expansion, first order (10⁻⁶/K) | 75.0 | ±4.5 | supercell, mesh and strain; the two theories |
| Volume expansion, quasi-harmonic over volume (10⁻⁶/K) | 71.2 | ±5.2 | the two theories; the fit's range |
| Grüneisen parameter, αBV/Cv | 0.58 | ±0.04 | supercell, mesh and strain; the two theories |
| Cp (J/(K mol of atoms)) | 20.26 | ±0.04 | supercell, mesh and strain; the expansion's bar |
| Vibrational entropy (J/(K mol of atoms)) | 23.86 | ±0.01 | supercell, mesh and strain |
| Static bulk modulus (GPa) | 18.0 | ±0.1 | supercell, mesh and strain |
| Bulk modulus, quasi-harmonic over volume (GPa) | 14.8 | ±0.7 | the fit's range |
| Cp (J/(g K)) | 0.637 | ±0.001 | supercell, mesh and strain; the expansion's bar |
| Debye temperature of the hot limit, from the mean square frequency (K) | 715 | not calculated | nothing |

The linear expansion of S131 at 300 K, to first order and in 10⁻⁶/K, is:

| Run | Along a | Along b | Along c | Least principal value | Middle | Greatest |
| --- | --- | --- | --- | --- | --- | --- |
| Main | 5.9 | 17.7 | 48.3 | 2.8 | 17.9 | 54.3 |
| Repeated with other settings | −0.1 | 18.4 | 51.6 | −3.3 | 19.3 | 56.7 |

As a test, six supercells were drawn from the harmonic phonons' own distribution of displacements, with zero-point motion. This is the rms force that the harmonic constants miss in them, as a share of the whole, at the first of 100, 300 and 600 K where it passes 40%. The test's supercell is smaller than the phonons', and has harmonic constants of its own. A large share need not shift an element's mean frequency much.

| T (K) | All atoms of S131 | F | V | Sb | Ce |
| --- | --- | --- | --- | --- | --- |
| 600 | 46% | 49% | 43% | 39% | 43% |

No bar covers anharmonicity beyond the quasi-harmonic level or the functional's error. The potential has no spins, so magnetic order, its heat capacity and its coupling to the lattice are left out. In S131 46% of the rms force at 600 K isn't harmonic, so its values at that temperature and above are rough. No separate long-range electric term is added to the phonons, so the splitting of longitudinal from transverse optical modes is missing at Γ and rough near it. Values above room temperature assume that the phase survives.

The route over volume fits a parabola to the phonons' free energy and entropy. On the same volumes, other polynomials give:

| T (K) | Fit | Volume expansion (10⁻⁶/K) | Bulk modulus (GPa) |
| --- | --- | --- | --- |
| 600 | Parabola, as above | 80.2 | 12.2 |
| 600 | Cubic | 58.0 | 16.5 |
| 600 | Quartic | 62.2 | 14.7 |

So these quasi-harmonic values hang on the fit's order, which no bar covers. The higher orders also follow the noise more, so they don't replace the parabola's.

## Thermal conductivity of the lattice of polymorph S131

The phonons here are calculated in the learned interatomic potential that was used for the structure search.

Phonons carry heat in two ways. Each mode travels as a particle until it is scattered, which gives κ = Σ c·v·v·τ/V from its heat capacity c, group velocity v and lifetime τ. Where branches lie closer together than their widths, heat also passes between them like a wave. That second part, the coherence, comes from the terms of the Green–Kubo formula that join two different branches at one wave vector, each weighted by a Lorentzian of their difference in frequency with the sum of their widths. It is negligible in simple crystals, but its share grows with temperature, and it can dominate in large or soft cells. Both need the modes' widths, and so the cubic part of the energy.

### Polymorph S131

The structure (25 atoms in the primitive cell) is at rest in the potential, and its harmonic constants come from a supercell of 2875 atoms.

#### How anharmonic it is

Six supercells were drawn at each temperature from the harmonic phonons' own distribution of displacements, with zero-point motion and without modes under 0.3 THz. The measure is the rms of the force that the harmonic constants miss, over the rms of the whole force. The test's supercell is smaller than the phonons', and has harmonic constants of its own. Perturbation theory is taken here to be rough where that passes 0.4.

| T (K) | All atoms | F | V | Sb | Ce |
| --- | --- | --- | --- | --- | --- |
| 100 | 0.206 | 0.205 | 0.219 | 0.171 | 0.233 |
| 300 | 0.324 | 0.350 | 0.309 | 0.245 | 0.336 |
| 600 | 0.465 | 0.492 | 0.434 | 0.395 | 0.434 |

#### Third-order force constants

Each atom of the primitive cell was moved by ±0.03 Å along each axis, together with each atom within 5.09 Å of it, in a supercell of 125 atoms. That took 35,388 supercells. From the force F on a third atom, Φ = −[F(+,+) − F(+,−) − F(−,+) + F(−,−)]/(4h²), where h is the step. The constants were kept for the 19,063 ordered sets of three atoms, the first in the primitive cell, that all lie within that range of one another. They should not depend on the order of the three, and averaging over the orders changed them by 0.47%. They should also sum to zero over any one atom, since moving the whole crystal costs nothing. The cut-off breaks that rule slightly, and restoring it changed them by 1.77%.

#### Widths

A mode decays into two others, or merges with one, at a rate given by the golden rule, and its width is that rate over 2π. The sum runs over a mesh of 245 wave vectors, of which 123 are distinct, with tetrahedra for the conservation of energy. Natural isotopes add a width that doesn't depend on temperature. Widths here are full widths in THz, and a lifetime is τ = 1/(2π × width). These are the optical modes at Γ. The rule fails for a mode that is wider than its frequency, and overstates the isotopes' width in a flat branch. No separate long-range electric term is added to the phonons, so the splitting of longitudinal from transverse optical modes is missing at Γ and rough near it.

| Mode | THz | Width at 100 K | 300 K | 600 K | From isotopes | Lifetime at 300 K (ps) |
| --- | --- | --- | --- | --- | --- | --- |
| 4 | 1.28 | 0.0189 | 0.0616 | 0.1245 | 0.0000 | 2.58 |
| 5 | 1.87 | 0.0254 | 0.0888 | 0.1811 | 0.0000 | 1.79 |
| 6 | 1.94 | 0.0348 | 0.1193 | 0.2428 | 0.0000 | 1.33 |
| 7 | 2.06 | 0.0418 | 0.1720 | 0.3603 | 0.0000 | 0.925 |
| 8 | 2.48 | 0.0404 | 0.1431 | 0.2924 | 0.0000 | 1.11 |
| 9 | 2.87 | 0.0308 | 0.1221 | 0.2552 | 0.0000 | 1.30 |
| 10 | 2.93 | 0.0468 | 0.1718 | 0.3534 | 0.0000 | 0.926 |
| 11 | 3.21 | 0.0438 | 0.1659 | 0.3441 | 0.0000 | 0.959 |
| 12 | 3.33 | 0.0441 | 0.1567 | 0.3215 | 0.0001 | 1.02 |
| 13 | 3.71 | 0.0392 | 0.1477 | 0.3068 | 0.0000 | 1.08 |
| 14 | 3.76 | 0.0441 | 0.1739 | 0.3623 | 0.0000 | 0.915 |
| 15 | 3.95 | 0.0571 | 0.2083 | 0.4302 | 0.0000 | 0.764 |
| 16 | 4.01 | 0.0516 | 0.1890 | 0.3894 | 0.0001 | 0.842 |
| 17 | 4.07 | 0.0446 | 0.1709 | 0.3556 | 0.0000 | 0.931 |
| 18 | 4.31 | 0.0420 | 0.1602 | 0.3324 | 0.0000 | 0.994 |
| 19 | 4.39 | 0.0661 | 0.2442 | 0.5044 | 0.0001 | 0.651 |
| 20 | 4.57 | 0.0562 | 0.2034 | 0.4210 | 0.0000 | 0.782 |
| 21 | 4.70 | 0.0828 | 0.3127 | 0.6520 | 0.0000 | 0.509 |
| 22 | 5.03 | 0.0587 | 0.2115 | 0.4359 | 0.0000 | 0.753 |
| 23 | 5.12 | 0.0911 | 0.3070 | 0.6263 | 0.0000 | 0.518 |
| 24 | 5.22 | 0.0628 | 0.2423 | 0.5059 | 0.0000 | 0.657 |
| 25 | 5.36 | 0.0737 | 0.2557 | 0.5257 | 0.0000 | 0.622 |
| 26 | 5.45 | 0.1551 | 0.6884 | 1.4538 | 0.0001 | 0.231 |
| 27 | 5.78 | 0.0587 | 0.2167 | 0.4491 | 0.0000 | 0.734 |
| 28 | 5.83 | 0.0752 | 0.2563 | 0.5251 | 0.0000 | 0.621 |
| 29 | 5.96 | 0.0733 | 0.2575 | 0.5296 | 0.0000 | 0.618 |
| 30 | 6.30 | 0.0675 | 0.2415 | 0.4977 | 0.0000 | 0.659 |
| 31 | 6.47 | 0.0845 | 0.3199 | 0.6739 | 0.0000 | 0.498 |
| 32 | 6.78 | 0.1175 | 0.3876 | 0.7941 | 0.0000 | 0.411 |
| 33 | 6.88 | 0.0682 | 0.2257 | 0.4623 | 0.0000 | 0.705 |
| 34 | 7.14 | 0.0939 | 0.2962 | 0.6025 | 0.0002 | 0.537 |
| 35 | 7.21 | 0.0969 | 0.3047 | 0.6190 | 0.0000 | 0.522 |
| 36 | 7.44 | 0.1028 | 0.3016 | 0.6110 | 0.0000 | 0.528 |
| 37 | 7.66 | 0.1262 | 0.3711 | 0.7524 | 0.0000 | 0.429 |
| 38 | 8.17 | 0.1463 | 0.4296 | 0.8666 | 0.0000 | 0.370 |
| 39 | 8.35 | 0.2090 | 0.6405 | 1.3015 | 0.0000 | 0.248 |
| 40 | 8.64 | 0.1304 | 0.3976 | 0.8083 | 0.0000 | 0.400 |
| 41 | 8.74 | 0.2156 | 0.5724 | 1.1385 | 0.0000 | 0.278 |
| 42 | 8.93 | 0.1442 | 0.4367 | 0.8866 | 0.0000 | 0.364 |
| 43 | 9.01 | 0.1190 | 0.3214 | 0.6427 | 0.0002 | 0.495 |
| 44 | 9.21 | 0.4903 | 1.3598 | 2.7138 | 0.0000 | 0.117 |
| 45 | 9.48 | 0.0985 | 0.2628 | 0.5271 | 0.0000 | 0.606 |
| 46 | 9.77 | 0.1431 | 0.3663 | 0.7275 | 0.0012 | 0.433 |
| 47 | 9.83 | 0.1160 | 0.3056 | 0.6093 | 0.0000 | 0.521 |
| 48 | 9.93 | 0.2312 | 0.5683 | 1.1175 | 0.0000 | 0.280 |
| 49 | 10.10 | 0.1218 | 0.3082 | 0.6112 | 0.0000 | 0.516 |
| 50 | 10.41 | 0.1781 | 0.4867 | 0.9810 | 0.0000 | 0.327 |
| 51 | 10.56 | 0.1581 | 0.3868 | 0.7639 | 0.0002 | 0.411 |
| 52 | 10.76 | 0.3371 | 0.7875 | 1.5395 | 0.0000 | 0.202 |
| 53 | 10.90 | 0.2827 | 0.7195 | 1.4267 | 0.0000 | 0.221 |
| 54 | 11.65 | 0.1730 | 0.4280 | 0.8418 | 0.0000 | 0.372 |
| 55 | 12.31 | 0.2192 | 0.6387 | 1.2974 | 0.0000 | 0.249 |
| 56 | 13.20 | 0.3793 | 0.9848 | 1.9626 | 0.0000 | 0.162 |
| 57 | 13.94 | 0.5210 | 1.2617 | 2.4825 | 0.0000 | 0.126 |
| 58 | 14.40 | 0.2838 | 0.6794 | 1.3331 | 0.0000 | 0.234 |
| 59 | 16.11 | 0.2972 | 0.6739 | 1.3121 | 0.0000 | 0.236 |
| 60 | 16.15 | 0.2706 | 0.5436 | 1.0321 | 0.0000 | 0.293 |
| 61 | 16.73 | 0.1833 | 0.4233 | 0.8276 | 0.0001 | 0.376 |
| 62 | 16.84 | 0.2448 | 0.5584 | 1.0948 | 0.0000 | 0.285 |
| 63 | 17.31 | 0.1513 | 0.3307 | 0.6357 | 0.0000 | 0.481 |
| 64 | 17.59 | 0.1673 | 0.3343 | 0.6311 | 0.0000 | 0.476 |
| 65 | 17.92 | 0.1090 | 0.2133 | 0.4028 | 0.0011 | 0.742 |
| 66 | 18.47 | 0.2007 | 0.4046 | 0.7624 | 0.0000 | 0.393 |
| 67 | 19.11 | 0.2661 | 0.5475 | 1.0354 | 0.0000 | 0.291 |
| 68 | 19.44 | 0.1372 | 0.2606 | 0.4837 | 0.0000 | 0.611 |
| 69 | 20.20 | 0.0336 | 0.0681 | 0.1284 | 0.0001 | 2.33 |
| 70 | 21.30 | 0.0223 | 0.0444 | 0.0828 | 0.0000 | 3.58 |
| 71 | 21.45 | 0.0833 | 0.1481 | 0.2691 | 0.0006 | 1.07 |
| 72 | 22.03 | 0.0319 | 0.0691 | 0.1309 | 0.0000 | 2.30 |
| 73 | 23.80 | 0.3599 | 0.5440 | 0.9409 | 0.0001 | 0.292 |
| 74 | 24.24 | 0.0808 | 0.1302 | 0.2290 | 0.0001 | 1.22 |
| 75 | 24.49 | 0.0833 | 0.1297 | 0.2256 | 0.0000 | 1.23 |

Over the whole mesh at 300 K, with the branches numbered by frequency and the means weighted by heat capacity:

| Branch | Mean THz | Heat capacity (kJ/(m³ K)) | Mean speed (km/s) | Mean width (THz) | Particle conductivity (mW/(m K)) |
| --- | --- | --- | --- | --- | --- |
| 1 | 0.83 | 38.5 | 1.120 | 0.0366 | 106.1 |
| 2 | 1.10 | 38.4 | 1.103 | 0.0417 | 115.3 |
| 3 | 1.38 | 38.4 | 1.038 | 0.0644 | 90.8 |
| 4 | 1.61 | 38.5 | 0.698 | 0.0870 | 21.4 |
| 5 | 1.84 | 38.4 | 0.482 | 0.1000 | 5.9 |
| 6 | 2.02 | 38.4 | 0.503 | 0.1255 | 5.2 |
| 7 | 2.26 | 38.3 | 0.572 | 0.1231 | 7.4 |
| 8 | 2.48 | 38.2 | 0.648 | 0.1287 | 9.9 |
| 9 | 2.78 | 38.1 | 0.446 | 0.1397 | 3.9 |
| 10 | 2.94 | 38.0 | 0.382 | 0.1442 | 2.8 |
| 11 | 3.11 | 37.9 | 0.332 | 0.1779 | 1.6 |
| 12 | 3.31 | 37.8 | 0.491 | 0.2015 | 3.1 |
| 13 | 3.52 | 37.7 | 0.561 | 0.1992 | 3.9 |
| 14 | 3.69 | 37.6 | 0.447 | 0.2117 | 2.5 |
| 15 | 3.87 | 37.5 | 0.371 | 0.2180 | 1.6 |
| 16 | 4.01 | 37.4 | 0.390 | 0.1956 | 1.9 |
| 17 | 4.14 | 37.3 | 0.315 | 0.2005 | 1.3 |
| 18 | 4.33 | 37.2 | 0.324 | 0.2081 | 1.2 |
| 19 | 4.48 | 37.1 | 0.411 | 0.2058 | 1.9 |
| 20 | 4.63 | 37.0 | 0.376 | 0.2184 | 1.5 |
| 21 | 4.79 | 36.9 | 0.386 | 0.2349 | 1.5 |
| 22 | 5.00 | 36.7 | 0.257 | 0.2011 | 0.8 |
| 23 | 5.12 | 36.6 | 0.264 | 0.2459 | 0.7 |
| 24 | 5.24 | 36.5 | 0.234 | 0.2581 | 0.6 |
| 25 | 5.35 | 36.4 | 0.207 | 0.4213 | 0.3 |
| 26 | 5.45 | 36.3 | 0.234 | 0.3719 | 0.4 |
| 27 | 5.80 | 36.0 | 0.255 | 0.2552 | 0.6 |
| 28 | 5.92 | 35.9 | 0.169 | 0.2574 | 0.3 |
| 29 | 6.08 | 35.8 | 0.275 | 0.3040 | 0.6 |
| 30 | 6.44 | 35.5 | 0.280 | 0.2897 | 0.7 |
| 31 | 6.63 | 35.3 | 0.537 | 0.2650 | 3.5 |
| 32 | 6.87 | 35.0 | 0.268 | 0.3602 | 0.5 |
| 33 | 7.04 | 34.9 | 0.346 | 0.2695 | 1.2 |
| 34 | 7.22 | 34.7 | 0.528 | 0.3143 | 3.5 |
| 35 | 7.40 | 34.5 | 0.453 | 0.3766 | 1.4 |
| 36 | 7.61 | 34.3 | 0.495 | 0.3149 | 2.1 |
| 37 | 7.80 | 34.1 | 0.480 | 0.3851 | 1.4 |
| 38 | 8.15 | 33.7 | 0.367 | 0.5105 | 0.6 |
| 39 | 8.30 | 33.5 | 0.394 | 0.5070 | 0.6 |
| 40 | 8.51 | 33.2 | 0.383 | 0.5700 | 0.6 |
| 41 | 8.75 | 33.0 | 0.297 | 0.3920 | 0.5 |
| 42 | 8.96 | 32.7 | 0.281 | 0.4073 | 0.4 |
| 43 | 9.07 | 32.6 | 0.270 | 0.3113 | 0.5 |
| 44 | 9.30 | 32.3 | 0.321 | 0.4962 | 0.6 |
| 45 | 9.51 | 32.0 | 0.295 | 0.4009 | 0.4 |
| 46 | 9.72 | 31.8 | 0.247 | 0.3967 | 0.3 |
| 47 | 9.80 | 31.7 | 0.237 | 0.4234 | 0.3 |
| 48 | 9.97 | 31.5 | 0.182 | 0.3519 | 0.2 |
| 49 | 10.14 | 31.2 | 0.219 | 0.4747 | 0.2 |
| 50 | 10.42 | 30.9 | 0.227 | 0.4144 | 0.3 |
| 51 | 10.54 | 30.7 | 0.236 | 0.4302 | 0.3 |
| 52 | 10.79 | 30.4 | 0.235 | 1.0121 | 0.1 |
| 53 | 10.98 | 30.1 | 0.272 | 0.6791 | 0.2 |
| 54 | 11.64 | 29.2 | 0.467 | 0.7474 | 0.6 |
| 55 | 12.00 | 28.7 | 0.697 | 0.7086 | 1.4 |
| 56 | 13.69 | 26.3 | 1.003 | 0.7261 | 2.6 |
| 57 | 14.24 | 25.6 | 0.431 | 0.8900 | 0.4 |
| 58 | 14.62 | 25.0 | 0.583 | 0.7216 | 0.8 |
| 59 | 16.09 | 22.9 | 0.533 | 0.7760 | 0.5 |
| 60 | 16.28 | 22.6 | 0.414 | 0.5775 | 0.5 |
| 61 | 16.72 | 22.0 | 0.263 | 0.3286 | 0.3 |
| 62 | 17.11 | 21.5 | 0.903 | 0.3599 | 3.2 |
| 63 | 17.44 | 21.0 | 0.586 | 0.3954 | 1.4 |
| 64 | 17.75 | 20.6 | 0.517 | 0.3416 | 1.2 |
| 65 | 18.00 | 20.2 | 0.687 | 0.3867 | 1.7 |
| 66 | 18.58 | 19.4 | 0.874 | 0.4016 | 2.4 |
| 67 | 19.26 | 18.5 | 0.794 | 0.3049 | 2.6 |
| 68 | 19.91 | 17.7 | 0.854 | 0.2661 | 3.1 |
| 69 | 20.36 | 17.1 | 0.637 | 0.1967 | 2.3 |
| 70 | 21.37 | 15.8 | 0.183 | 0.1465 | 0.4 |
| 71 | 21.47 | 15.7 | 0.213 | 0.1985 | 0.4 |
| 72 | 22.11 | 15.0 | 0.198 | 0.0894 | 0.4 |
| 73 | 23.72 | 13.1 | 0.285 | 0.4454 | 0.2 |
| 74 | 24.23 | 12.6 | 0.624 | 0.2014 | 1.8 |
| 75 | 24.97 | 11.8 | 1.108 | 0.1692 | 5.7 |

The heat capacity comes to 2.32 MJ/(m³ K), and the last column to 0.449 W/(m K). The mean mode moves at 0.44 km/s and has a width of 0.33 THz, against a mean spacing between branches of 25.45/75 = 0.34 THz. Weighted by the particle conductivity, the median speed is 1.43 km/s, the median lifetime 4.4 ps and the median mean free path 6.4 nm.

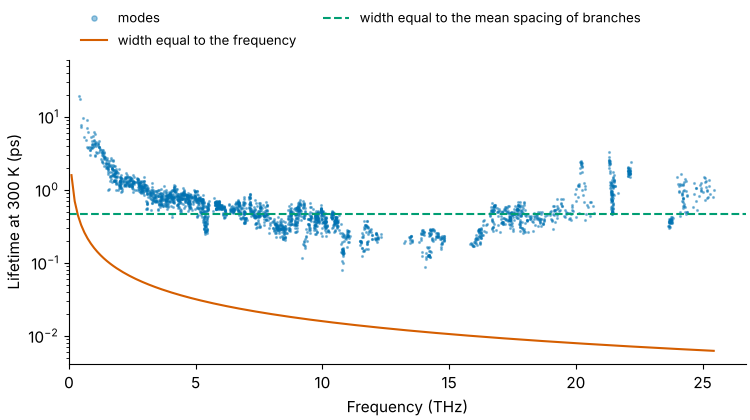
The lifetimes at 300 K of 2,500 modes of S131, picked at random from the mesh's distinct wave vectors. Modes below the dashed line overlap their neighbours, as do some above it where branches crowd. Below the solid line a mode would hardly oscillate, and none of those drawn lies there.

#### The conductivity

Conductivities are in W/(m K). x, y and z are the Cartesian axes in which the conventional cell's unit vectors are a = (1.000, 0.000, 0.001), b = (0.360, 0.933, 0.000), c = (0.069, 0.262, 0.963).

| T (K) | xx | yy | zz | yz | xz | xy | Mean as particles | Mean between branches | Mean in total | Width ÷ frequency, capped at 100%, mean by heat capacity |
| --- | --- | --- | --- | --- | --- | --- | --- | --- | --- | --- |
| 50 | 2.274 | 6.134 | 1.146 | 0.037 | 0.174 | 0.861 | 3.163 | 0.022 | 3.184 | 0.6% |
| 100 | 1.053 | 2.771 | 0.542 | 0.006 | 0.077 | 0.414 | 1.360 | 0.096 | 1.456 | 1.5% |
| 150 | 0.768 | 1.961 | 0.413 | −0.002 | 0.053 | 0.307 | 0.875 | 0.172 | 1.047 | 2.4% |
| 200 | 0.666 | 1.635 | 0.375 | −0.006 | 0.043 | 0.260 | 0.656 | 0.236 | 0.892 | 3.2% |
| 300 | 0.604 | 1.362 | 0.369 | −0.010 | 0.034 | 0.214 | 0.449 | 0.329 | 0.778 | 4.7% |
| 400 | 0.589 | 1.240 | 0.384 | −0.012 | 0.030 | 0.188 | 0.346 | 0.392 | 0.738 | 6.1% |
| 500 | 0.588 | 1.168 | 0.403 | −0.013 | 0.028 | 0.170 | 0.282 | 0.438 | 0.720 | 7.6% |
| 600 | 0.591 | 1.121 | 0.422 | −0.012 | 0.026 | 0.156 | 0.237 | 0.474 | 0.712 | 9.0% |
| 750 | 0.601 | 1.074 | 0.451 | −0.012 | 0.025 | 0.139 | 0.192 | 0.517 | 0.709 | 11.2% |
| 900 | 0.615 | 1.043 | 0.479 | −0.010 | 0.023 | 0.125 | 0.161 | 0.551 | 0.712 | 13.4% |

At 300 K the principal values are 0.362, 0.554 and 1.42, and the terms between branches give 42% of the mean. From 300 to 600 K the mean goes as T to the power −0.13, where particles with a classical heat capacity would give −1. The value at 50 K hangs on few modes, and is the least sure.

With the heat capacity C, the mean conductivity gives the diffusivity κ/C, which sets how fast a change of temperature spreads, and the effusivity √(κC), which sets how much heat a surface takes up.

| T (K) | κ (W/(m K)) | C (MJ/(m³ K)) | Diffusivity (mm²/s) | Effusivity (W √s/(m² K)) |
| --- | --- | --- | --- | --- |
| 100 | 1.46 | 1.14 | 1.28 | 1290 |
| 300 | 0.778 | 2.32 | 0.336 | 1340 |
| 600 | 0.712 | 2.72 | 0.262 | 1390 |

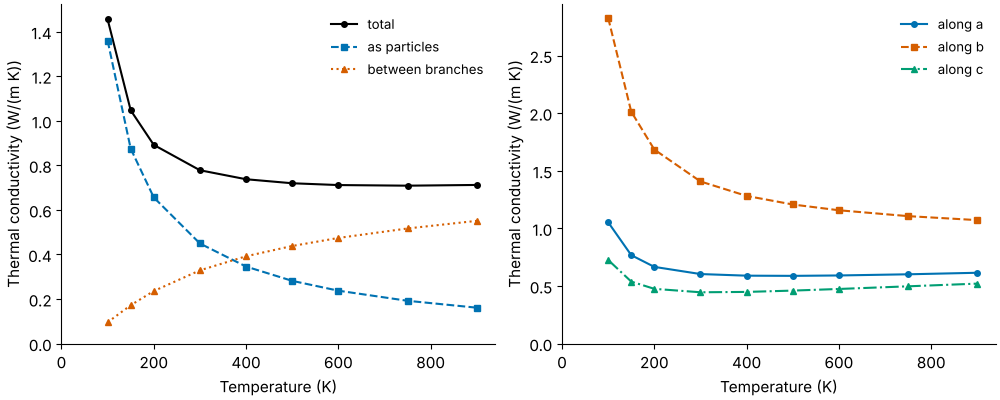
The lattice's thermal conductivity of S131, from the first run (on a mesh, with Lorentzian lines), as the mean over directions with its two parts (left), and in total along the conventional cell's axes (right).

#### Which phonons carry it

| Frequency (THz) | Particle conductivity at 300 K (mW/(m K)) |
| --- | --- |
| 0.00 to 1.27 | 284.1 |
| 1.27 to 2.54 | 76.9 |
| 2.54 to 3.82 | 19.1 |
| 3.82 to 5.09 | 11.9 |
| 5.09 to 6.36 | 3.4 |
| 6.36 to 7.63 | 11.6 |
| 7.63 to 8.91 | 4.9 |
| 8.91 to 10.18 | 2.8 |
| 10.18 to 11.45 | 0.9 |
| 11.45 to 12.72 | 2.0 |
| 12.72 to 13.99 | 2.6 |
| 13.99 to 15.27 | 1.1 |
| 15.27 to 16.54 | 1.0 |
| 16.54 to 17.81 | 6.2 |
| 17.81 to 19.08 | 4.3 |
| 19.08 to 20.36 | 6.5 |
| 20.36 to 21.63 | 2.0 |
| 21.63 to 22.90 | 0.5 |
| 22.90 to 24.17 | 0.7 |
| 24.17 to 25.44 | 6.9 |

| Mean free path up to (nm) | Share of the particle conductivity |
| --- | --- |
| 0.12 | 0.9% |
| 0.24 | 3.8% |
| 0.48 | 10.3% |
| 0.96 | 20.1% |
| 1.9 | 26.8% |
| 3.9 | 36.2% |
| 7.7 | 56.0% |
| 15 | 73.6% |
| 31 | 94.0% |

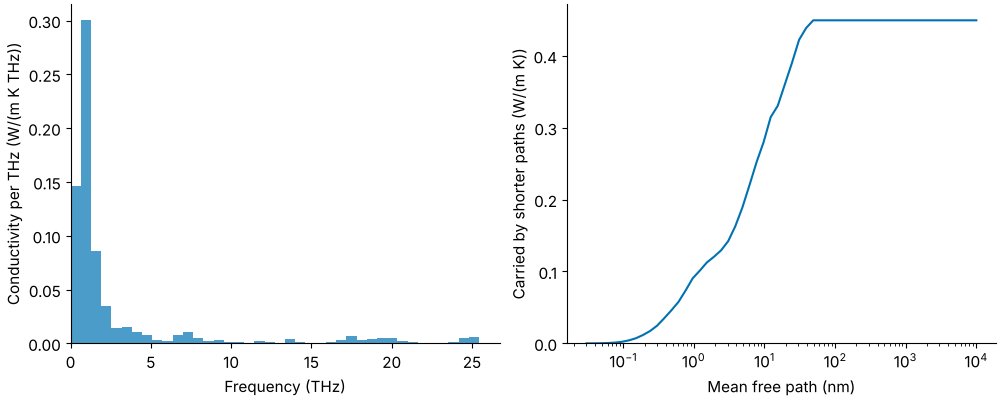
Which phonons of S131 carry the particle part of the conductivity at 300 K, by frequency (left) and accumulated over mean free path (right). Half of it comes from under 1.0 THz, and half from paths shorter than 6.4 nm.

Walls a distance L apart add a rate of about v/L to each mode. This is the mean conductivity with them, taking the terms between branches as unchanged, beside that of an isotopically pure crystal.

| T (K) | Large crystal | L = 10 nm | L = 30 nm | L = 100 nm | L = 1,000 nm | No isotopes |
| --- | --- | --- | --- | --- | --- | --- |
| 100 | 1.46 | 0.561 | 0.835 | 1.13 | 1.40 | 1.46 |
| 300 | 0.778 | 0.604 | 0.683 | 0.740 | 0.774 | 0.778 |
| 600 | 0.712 | 0.652 | 0.683 | 0.701 | 0.710 | 0.712 |

#### Convergence

At 300 K, as means over directions in W/(m K):

| Run | Wave vectors | Range of the constants (Å) | As particles | Between branches | Total |
| --- | --- | --- | --- | --- | --- |
| Main | 245 | 5.09 | 0.449 | 0.329 | 0.778 |
| Coarser mesh | 100 | 5.09 | 0.388 | 0.331 | 0.719 |
| Coarser mesh and shorter range | 100 | 4.18 | 0.338 | 0.336 | 0.674 |

The runs' differences give an error bar on the mean at 300 K. Where the finer mesh gives more, what a mesh misses is taken to go as its spacing.

| Source | Arithmetic | Change (W/(m K)) |
| --- | --- | --- |
| Mesh, carried on to an endless one | (0.778 − 0.719)/(∛(245/100) − 1) | 0.169 |
| Range of the constants | 0.674 − 0.719 | −0.045 |

The root of the sum of their squares is 0.175 W/(m K).

A finite mesh misses the longest sound waves, and relaxation times treat collisions that keep the crystal momentum as if they resisted the flow. Both tend to make the value too low, and leaving out four-phonon scattering and defects makes it too high.

### The polymorph's values

At 300 K the mean is 0.78 ± 0.17 W/(m K). That bar is the mean's alone, and covers the mesh and the range of the third-order constants, but those constants weren't tested against DFT for S131. It doesn't cover the harmonic supercell's size, four-phonon scattering, the shift of frequencies with temperature or defects, which may matter more.

At 300 K S131 conducts 0.604, 1.41 and 0.445 W/(m K) along its conventional axes a, b and c. Half of its particle part comes from mean free paths under 6.4 nm, and grains of 30 nm would bring the mean down to 0.683 W/(m K).

The formula for the coherence counts beating within one layer, chain or molecular unit as flow, even where no force joins that unit to the next. So it can overstate the conductivity across weak bonds, and with it the mean, which the bar doesn't cover. The potential has no spins, so magnetic order, its heat capacity and its coupling to the lattice are left out. In S131 46% of the rms force at 600 K isn't harmonic, so its values at that temperature and above are rough. No separate long-range electric term is added to the phonons, so the splitting of longitudinal from transverse optical modes is missing at Γ and rough near it. The values are for a perfect crystal, and assume that the phase survives at each temperature.

The mesh misses the longest sound waves, which its part of the bar doesn't cover. In other structures that left the conductivity too low as a rule, most of all when cold. The Lorentzian lines also overstate the terms between branches, by up to 4% of the mean at 300 K in a rough test with damped oscillators, and by more when hot.

## Inelastic neutron scattering of polymorph S131

The phonons here are calculated in the learned interatomic potential that was used for the structure search.

A neutron that creates a phonon loses that phonon's energy, so the scattering at each momentum transfer Q maps the spectrum. For one mode of angular frequency ω and eigenvector e, the strength is |Σ b·exp(−Q·U·Q/2)·(Q·e)/√m|²·(n + 1)·ħ/(2ω). Σ runs over the primitive cell's N atoms, b is the natural element's coherent scattering length in pymatgen's table, U the atom's mean square displacement, m its mass and n the mode's occupation. The dynamical matrix is taken at Q with the atoms' positions in its phases, so e already holds the phase factor through which the atoms interfere. S(Q, E) is the sum of the strengths in an energy bin, averaged over the directions of Q, and divided by N and by the bin's width. Modes under 0.1 THz are left out.

### Polymorph S131

The phonons are the learned potential's, from a supercell of 2875 atoms. In each of 40 shells of Q, 0.25 1/Å thick, 100 vectors were drawn at random. The table gives S(Q, E) in thousandths of fm² per meV and atom, averaged over ranges of Q in 1/Å. Empty rows are skipped. Below the optical modes the scattering comes from few of the vectors, and is the least sure. Warming fills the low modes, but its thermal factor also weakens every one-phonon line, so the warm spectrum can lie under the cold one at high energies.

| Energy (meV) | 20 K, Q 0 to 2 | 20 K, Q 2 to 4 | 20 K, Q 4 to 6 | 20 K, Q 6 to 8 | 20 K, Q 8 to 10 | 300 K, Q 2 to 10 |
| --- | --- | --- | --- | --- | --- | --- |
| 0.0 to 2.6 | 1.4 | 14.9 | 38.8 | 114.1 | 110.2 | 264.9 |
| 2.6 to 5.2 | 3.4 | 42.6 | 99.4 | 170.6 | 243.1 | 340.2 |
| 5.2 to 7.8 | 2.6 | 52.8 | 130.1 | 198.5 | 283.1 | 266.4 |
| 7.8 to 10.4 | 1.9 | 36.8 | 86.0 | 143.0 | 188.7 | 145.2 |
| 10.4 to 13.0 | 2.0 | 35.8 | 89.5 | 137.3 | 182.5 | 118.3 |
| 13.0 to 15.6 | 1.7 | 26.1 | 60.2 | 107.1 | 136.6 | 79.9 |
| 15.6 to 18.2 | 2.2 | 33.3 | 80.3 | 131.0 | 182.5 | 90.1 |
| 18.2 to 20.9 | 2.0 | 25.9 | 63.1 | 105.3 | 141.4 | 65.8 |
| 20.9 to 23.5 | 2.4 | 26.7 | 63.2 | 112.4 | 152.2 | 65.2 |
| 23.5 to 26.1 | 1.5 | 17.1 | 44.0 | 74.2 | 103.7 | 41.8 |
| 26.1 to 28.7 | 1.8 | 15.4 | 37.1 | 62.7 | 92.8 | 31.4 |
| 28.7 to 31.3 | 2.1 | 15.8 | 39.2 | 68.2 | 90.9 | 31.5 |
| 31.3 to 33.9 | 1.7 | 9.9 | 25.0 | 42.1 | 60.9 | 20.6 |
| 33.9 to 36.5 | 2.4 | 12.0 | 30.5 | 52.3 | 73.4 | 24.3 |
| 36.5 to 39.1 | 2.6 | 10.5 | 28.3 | 49.0 | 70.4 | 21.1 |
| 39.1 to 41.7 | 4.0 | 12.3 | 32.6 | 60.9 | 89.6 | 26.6 |
| 41.7 to 44.3 | 2.4 | 9.2 | 23.7 | 43.0 | 64.3 | 19.3 |
| 44.3 to 46.9 | 1.3 | 5.6 | 14.7 | 28.0 | 39.0 | 12.1 |
| 46.9 to 49.5 | 1.0 | 4.1 | 11.4 | 20.0 | 28.2 | 9.8 |
| 49.5 to 52.1 | 0.2 | 1.1 | 2.9 | 5.6 | 8.3 | 2.6 |
| 52.1 to 54.7 | 0.0 | 0.0 | 0.2 | 0.3 | 0.3 | 0.1 |
| 54.7 to 57.3 | 0.2 | 1.3 | 2.7 | 5.2 | 7.8 | 2.6 |
| 57.3 to 60.0 | 0.4 | 3.9 | 9.7 | 17.7 | 25.6 | 8.6 |
| 60.0 to 62.6 | 0.2 | 1.8 | 4.9 | 8.2 | 11.2 | 3.9 |
| 65.2 to 67.8 | 0.5 | 3.6 | 9.1 | 17.5 | 23.9 | 7.2 |
| 67.8 to 70.4 | 0.3 | 2.6 | 6.2 | 10.9 | 16.5 | 4.9 |
| 70.4 to 73.0 | 0.4 | 3.2 | 8.1 | 14.7 | 21.7 | 6.1 |
| 73.0 to 75.6 | 0.5 | 3.3 | 9.0 | 14.8 | 22.3 | 6.3 |
| 75.6 to 78.2 | 0.5 | 1.5 | 4.5 | 8.0 | 12.0 | 3.6 |
| 78.2 to 80.8 | 0.4 | 1.6 | 4.3 | 7.2 | 10.8 | 3.1 |
| 80.8 to 83.4 | 0.3 | 1.5 | 4.1 | 6.9 | 10.1 | 2.5 |
| 83.4 to 86.0 | 0.5 | 1.7 | 4.0 | 7.9 | 11.9 | 2.5 |
| 86.0 to 88.6 | 0.4 | 1.7 | 4.1 | 7.5 | 10.7 | 2.3 |
| 88.6 to 91.2 | 0.4 | 1.7 | 4.4 | 7.2 | 10.2 | 2.2 |
| 91.2 to 93.8 | 0.3 | 1.4 | 3.3 | 4.9 | 8.4 | 1.5 |
| 96.4 to 99.1 | 0.2 | 1.1 | 2.9 | 5.4 | 7.4 | 1.8 |
| 99.1 to 101.7 | 0.2 | 1.2 | 2.7 | 5.2 | 7.2 | 1.7 |
| 101.7 to 104.3 | 0.1 | 0.6 | 1.7 | 2.6 | 4.0 | 0.9 |
| 104.3 to 106.9 | 0.0 | 0.2 | 0.5 | 1.0 | 1.0 | 0.3 |

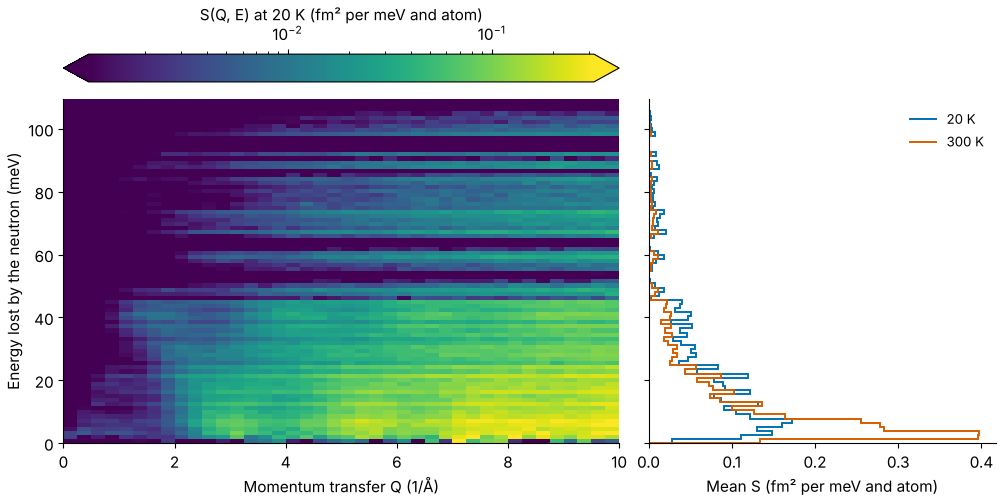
The coherent one-phonon scattering by a powder of S131 at 20 K (left, on a logarithmic scale), and its mean over Q from 2 to 10 1/Å at two temperatures (right). The speckle comes from sampling 100 vectors in each shell of Q.

These are the peaks of the mean spectrum at 20 K. A peak is a bin, 1.30 meV wide, that stands over three combined standard errors above the dip between it and any higher one. The search starts after the first bin that lies wholly above 0.1 THz, and at most the ten highest are listed.

| Energy (meV) | THz | S (fm² per meV and atom) | Standard error of S over ten batches of directions |
| --- | --- | --- | --- |
| 7.2 | 1.73 | 0.1722 | ±0.0022 |
| 12.4 | 2.99 | 0.1317 | ±0.0016 |
| 16.3 | 3.94 | 0.1213 | ±0.0013 |
| 21.5 | 5.20 | 0.1195 | ±0.0019 |
| 24.1 | 5.83 | 0.0829 | ±0.0008 |
| 28.0 | 6.78 | 0.0565 | ±0.0010 |
| 34.5 | 8.35 | 0.0460 | ±0.0007 |
| 37.1 | 8.98 | 0.0518 | ±0.0005 |
| 41.1 | 9.93 | 0.0507 | ±0.0010 |
| 45.0 | 10.87 | 0.0407 | ±0.0005 |

### Limits

As a test, six supercells were drawn from the harmonic phonons' own distribution of displacements, with zero-point motion. This is the rms force that the harmonic constants miss in them, as a share of the whole, at the first of 100, 300 and 600 K where it passes 40%. The test's supercell is smaller than the phonons', and has harmonic constants of its own. A large share need not shift an element's mean frequency much.

| T (K) | All atoms of S131 | F | V | Sb | Ce |
| --- | --- | --- | --- | --- | --- |
| 600 | 46% | 49% | 43% | 39% | 43% |

The bars cover the sampling alone. Incoherent scattering, absorption, scattering by several phonons and the modes' widths are left out, as is which Q and E an instrument can reach. In S131 46% of the rms force at 600 K isn't harmonic, so its values at that temperature and above are rough. No separate long-range electric term is added to the phonons, so the splitting of longitudinal from transverse optical modes is missing at Γ and rough near it. The potential has no spins, and magnetic scattering is left out.

## Powder patterns and thermal motion of polymorph S131

DFT here is VASP in r²SCAN+rVV10.

The phonons here are calculated in the learned interatomic potential that was used for the structure search.

A powder pattern is how a laboratory would recognise the phase. The lines' places follow from the cell by Bragg's law, λ = 2d sin θ, and their strengths from the structure factor F = Σ f·exp(−2π² g·U·g)·exp(2πi g·r), summed over the atoms. Here g is the reciprocal vector of length 1/d, r an atom's place, U its tensor of mean square displacements, and f its scattering strength. For X-rays f starts at the atomic number and falls with sin θ/λ, and for neutrons it's a fixed length, which doesn't grow with the atomic number. Both come from standard tables for neutral, natural atoms. The wavelength is set to λ = 1.5406 Å (copper Kα₁) throughout.

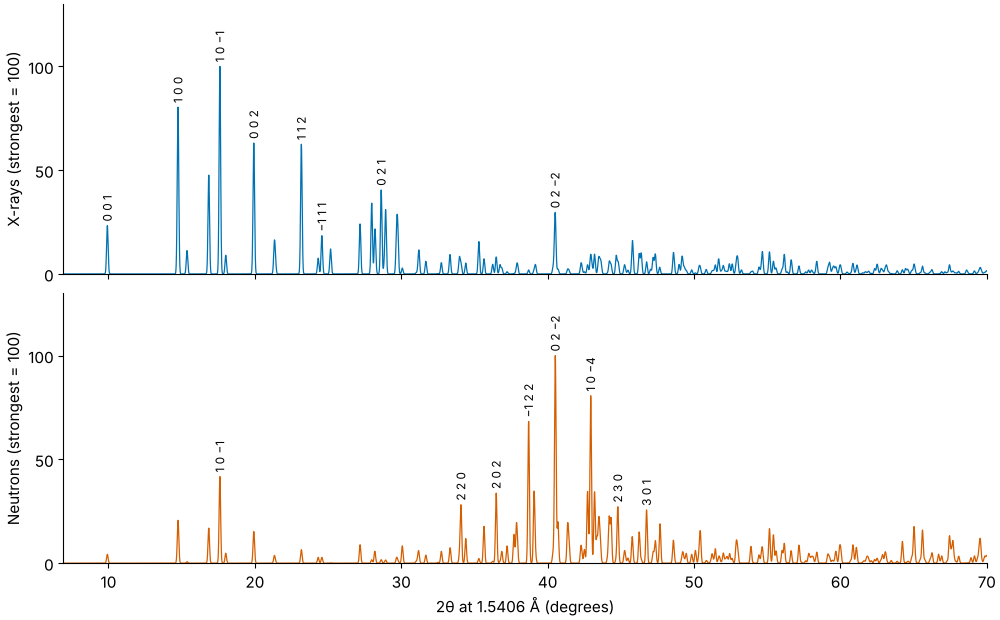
The calculated powder pattern of S131, for X-rays (top) and neutrons (bottom). Lines are given a full width of 0.12°, and some strong peaks are labelled, in the conventional cell of S131, by the reflection that adds the most at their top.

### Polymorph S131

DFT's static cell, in P1, has a = 6.401, b = 6.633 and c = 9.144 Å, with α = 73.5°, β = 85.8° and γ = 69.2°. The thermal strain comes from the learned potential's phonons in twelve strained cells. To first order it is the elastic compliance times Σ E·γ/V, where E is a mode's energy with its zero-point part, γ its Grüneisen tensor and V the volume. At 300 K that gives 0.29%, 0.71% and 1.58% along a, b and c. The cell then has a = 6.419, b = 6.680 and c = 9.288 Å, with α = 73.6°, β = 85.5° and γ = 69.2°, which is 2.7% larger in volume. The fractional coordinates are left as DFT's.

#### Thermal motion

An atom of mass m has U = Σ E·e·e*/(m·ω²), averaged over the mesh's wave vectors and summed over the branches, where E is a mode's energy with its zero-point part and e the atom's part of its eigenvector. These come from the learned potential's harmonic phonons, on a mesh of 10×10×6. A finite mesh misses a little of the longest waves' motion. At 300 K the distinct sites have the following, in Å², with B = 8π²U for the mean.

| Element and Wyckoff letter | x | y | z | Least U | Middle | Greatest | Mean U | B |
| --- | --- | --- | --- | --- | --- | --- | --- | --- |
| F a | 0.2911 | 0.6600 | 0.0697 | 0.0208 | 0.0263 | 0.0302 | 0.0258 | 2.03 |
| F a | 0.5859 | 0.7588 | 0.1983 | 0.0108 | 0.0213 | 0.0331 | 0.0217 | 1.71 |
| F a | 0.1075 | 0.2541 | 0.5595 | 0.0092 | 0.0208 | 0.0218 | 0.0173 | 1.37 |
| F a | 0.7989 | 0.6469 | 0.4831 | 0.0120 | 0.0164 | 0.0362 | 0.0215 | 1.70 |
| F a | 0.8083 | 0.6407 | 0.9532 | 0.0187 | 0.0265 | 0.0494 | 0.0315 | 2.49 |
| F a | 0.3744 | 0.2122 | 0.0860 | 0.0140 | 0.0182 | 0.0308 | 0.0210 | 1.66 |
| F a | 0.5788 | 0.2436 | 0.6831 | 0.0160 | 0.0339 | 0.0651 | 0.0383 | 3.03 |
| F a | 0.3777 | 0.3834 | 0.3673 | 0.0096 | 0.0185 | 0.0243 | 0.0175 | 1.38 |
| F a | 0.2377 | 0.0191 | 0.3536 | 0.0130 | 0.0141 | 0.0171 | 0.0148 | 1.17 |
| F a | 0.9940 | 0.4403 | 0.2692 | 0.0138 | 0.0181 | 0.0555 | 0.0291 | 2.30 |
| F a | 0.1941 | 0.6588 | 0.5304 | 0.0096 | 0.0174 | 0.0228 | 0.0166 | 1.31 |
| F a | 0.4579 | 0.9024 | 0.5827 | 0.0109 | 0.0192 | 0.0241 | 0.0181 | 1.43 |
| F a | 0.7601 | 0.0664 | 0.9723 | 0.0227 | 0.0272 | 0.0501 | 0.0333 | 2.63 |
| F a | 0.1047 | 0.8621 | 0.7470 | 0.0145 | 0.0309 | 0.0395 | 0.0283 | 2.24 |
| F a | 0.9850 | 0.8222 | 0.2693 | 0.0113 | 0.0171 | 0.0203 | 0.0162 | 1.28 |
| F a | 0.4299 | 0.9491 | 0.9006 | 0.0113 | 0.0202 | 0.0454 | 0.0257 | 2.03 |
| F a | 0.6900 | 0.3392 | 0.1664 | 0.0112 | 0.0209 | 0.0235 | 0.0185 | 1.46 |
| F a | 0.5279 | 0.5045 | 0.8715 | 0.0114 | 0.0189 | 0.0486 | 0.0263 | 2.08 |
| F a | 0.1788 | 0.3855 | 0.8143 | 0.0189 | 0.0338 | 0.0442 | 0.0323 | 2.55 |
| F a | 0.8586 | 0.0558 | 0.4836 | 0.0119 | 0.0146 | 0.0276 | 0.0180 | 1.42 |
| V a | 0.0741 | 0.5332 | 0.4037 | 0.0062 | 0.0128 | 0.0219 | 0.0136 | 1.08 |
| V a | 0.1551 | 0.9521 | 0.5582 | 0.0088 | 0.0111 | 0.0139 | 0.0113 | 0.89 |
| V a | 0.5696 | 0.6305 | 0.0484 | 0.0078 | 0.0165 | 0.0211 | 0.0151 | 1.20 |
| Sb a | 0.4751 | 0.2306 | 0.8799 | 0.0095 | 0.0141 | 0.0283 | 0.0173 | 1.37 |
| Ce a | 0.6050 | 0.0251 | 0.3312 | 0.0074 | 0.0104 | 0.0148 | 0.0109 | 0.86 |

| T (K) | Mean U of F | Mean U of V | Mean U of Sb | Mean U of Ce |
| --- | --- | --- | --- | --- |
| 0 | 0.0047 | 0.0019 | 0.0016 | 0.0013 |
| 100 | 0.0093 | 0.0050 | 0.0060 | 0.0039 |
| 200 | 0.0162 | 0.0091 | 0.0116 | 0.0073 |
| 300 | 0.0236 | 0.0133 | 0.0173 | 0.0109 |
| 400 | 0.0311 | 0.0176 | 0.0230 | 0.0145 |
| 600 | 0.0462 | 0.0263 | 0.0344 | 0.0216 |
| 900 | 0.0690 | 0.0394 | 0.0516 | 0.0324 |

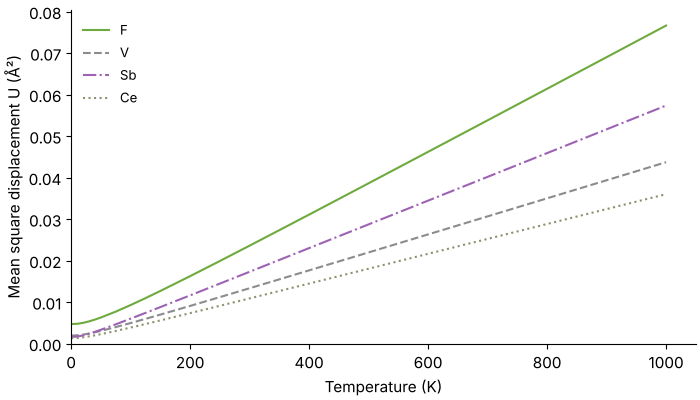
The harmonic mean square displacement along one direction in S131, averaged over directions and over each element's atoms. What remains at 0 K is zero-point motion.

#### The strongest X-ray line, worked through

For 1 0 −1, d = 5.0327 Å, so 2θ = 17.61° and sin θ/λ = 0.0994 per Å. Each element's sum is over its atoms in the calculated cell of 25, and holds their phases and thermal factors.

| Element | f (electrons) | Sum, real part | Imaginary part |
| --- | --- | --- | --- |
| F | 8.31 | −3.390 | −2.135 |
| V | 20.50 | −2.264 | −1.565 |
| Sb | 47.29 | −0.811 | −0.552 |
| Ce | 53.09 | −0.148 | 0.980 |

Adding f times each sum gives |F| = 123.1 electrons. The line's strength is |F|² times the number of equivalent reflections, 2, times the Lorentz and polarisation factor (1 + cos²2θ)/(sin²θ·cos θ) = 82.4. Neutrons have the same form without the factor 1 + cos²2θ.

#### Lines

From 2θ = 3.1° to 70°, 260 distinct reflections reach 1% of the strongest for X-rays or for neutrons. These are the 150 strongest. Reflections that overlap are listed apart.

| h k l | d (Å) | 2θ (°) | Equivalents | X-ray F (electrons) | X-ray strength (strongest = 100) | Neutron F (fm) | Neutron strength (strongest = 100) |
| --- | --- | --- | --- | --- | --- | --- | --- |
| 0 0 1 | 8.9081 | 9.92 | 2 | 35.1 | 26.1 | 4.9 | 5.3 |
| 0 1 0 | 6.0081 | 14.73 | 2 | 49.6 | 23.4 | 5.9 | 3.6 |
| 1 0 0 | 5.9994 | 14.75 | 2 | 85.0 | 68.4 | 14.8 | 22.6 |
| 0 1 1 | 5.7632 | 15.36 | 2 | 38.1 | 12.7 | 3.0 | 0.9 |
| 1 1 0 | 5.2577 | 16.85 | 2 | 86.0 | 53.4 | 16.3 | 21.2 |
| 1 0 −1 | 5.0327 | 17.61 | 2 | 123.1 | 100.0 | 25.5 | 47.3 |
| 1 1 1 | 5.0326 | 17.61 | 2 | 43.2 | 12.3 | 8.4 | 5.1 |
| 1 0 1 | 4.9214 | 18.01 | 2 | 40.0 | 10.1 | 9.3 | 6.0 |
| 0 0 2 | 4.4541 | 19.92 | 2 | 91.3 | 42.6 | 13.5 | 10.5 |
| 0 1 −1 | 4.4499 | 19.94 | 2 | 75.8 | 29.3 | 12.6 | 9.0 |
| 0 1 2 | 4.1625 | 21.33 | 2 | 58.2 | 15.0 | 9.1 | 4.2 |
| 1 1 −1 | 4.1498 | 21.40 | 2 | 38.8 | 6.7 | 4.6 | 1.0 |
| 1 1 2 | 3.8350 | 23.17 | 2 | 137.0 | 70.1 | 13.9 | 8.2 |
| 1 −1 0 | 3.6564 | 24.32 | 2 | 50.2 | 8.5 | 9.5 | 3.5 |
| −1 1 1 | 3.6203 | 24.57 | 2 | 66.7 | 14.7 | 6.5 | 1.6 |
| 1 0 −2 | 3.6183 | 24.58 | 2 | 43.1 | 6.1 | 7.1 | 1.9 |
| 1 0 2 | 3.5356 | 25.17 | 2 | 65.5 | 13.5 | 2.3 | 0.2 |
| 1 2 1 | 3.2777 | 27.19 | 2 | 100.6 | 27.0 | 18.9 | 11.2 |
| 1 −1 1 | 3.1863 | 27.98 | 2 | 99.4 | 24.8 | 8.2 | 2.0 |
| 0 1 −2 | 3.1862 | 27.98 | 2 | 73.3 | 13.5 | 1.0 | 0.0 |
| 1 2 0 | 3.1627 | 28.19 | 2 | 82.4 | 16.8 | 15.5 | 7.1 |
| 2 1 0 | 3.1589 | 28.23 | 2 | 59.9 | 8.9 | 2.8 | 0.2 |
| −1 1 2 | 3.1158 | 28.63 | 2 | 43.1 | 4.4 | 6.8 | 1.3 |
| 0 2 1 | 3.1156 | 28.63 | 2 | 130.9 | 41.0 | 5.4 | 0.8 |
| 2 1 1 | 3.0945 | 28.83 | 2 | 38.7 | 3.5 | 2.7 | 0.2 |
| 1 1 −2 | 3.0836 | 28.93 | 2 | 121.2 | 34.4 | 8.2 | 1.9 |
| 0 1 3 | 3.0079 | 29.68 | 2 | 92.5 | 19.0 | 9.5 | 2.4 |
| 0 2 0 | 3.0041 | 29.72 | 2 | 42.7 | 4.0 | 7.0 | 1.3 |
| 2 0 0 | 2.9997 | 29.76 | 2 | 95.9 | 20.3 | 1.1 | 0.0 |
| 0 0 3 | 2.9694 | 30.07 | 2 | 38.6 | 3.2 | 20.1 | 10.5 |
| 1 1 3 | 2.8664 | 31.18 | 2 | 34.0 | 2.3 | 14.0 | 4.8 |
| 2 0 −1 | 2.8638 | 31.21 | 2 | 73.6 | 10.8 | 10.3 | 2.5 |
| 2 0 1 | 2.8223 | 31.68 | 2 | 59.7 | 6.9 | 14.4 | 4.8 |
| 2 1 2 | 2.7334 | 32.74 | 2 | 58.3 | 6.1 | 18.0 | 7.1 |
| 1 0 −3 | 2.6872 | 33.32 | 2 | 60.1 | 6.2 | 12.6 | 3.4 |
| 2 2 1 | 2.6850 | 33.34 | 2 | 52.0 | 4.7 | 17.1 | 6.3 |
| 0 2 −1 | 2.6370 | 33.97 | 2 | 68.0 | 7.6 | 3.5 | 0.2 |
| 1 0 3 | 2.6361 | 33.98 | 2 | 26.6 | 1.2 | 14.8 | 4.5 |
| 2 2 0 | 2.6288 | 34.08 | 2 | 58.2 | 5.6 | 41.0 | 34.6 |
| 1 −1 2 | 2.6046 | 34.40 | 2 | 60.4 | 5.9 | 27.2 | 14.9 |
| −1 1 3 | 2.5407 | 35.30 | 2 | 90.8 | 12.5 | 0.8 | 0.0 |
| 1 2 3 | 2.5407 | 35.30 | 2 | 57.3 | 5.0 | 12.1 | 2.8 |
| 2 0 −2 | 2.5164 | 35.65 | 2 | 38.4 | 2.2 | 29.5 | 16.5 |
| 2 2 2 | 2.5163 | 35.65 | 2 | 63.5 | 6.0 | 17.6 | 5.8 |
| 0 2 3 | 2.4765 | 36.24 | 2 | 60.3 | 5.2 | 7.8 | 1.1 |
| 2 0 2 | 2.4607 | 36.49 | 2 | 80.5 | 9.2 | 48.4 | 42.4 |
| 2 1 −2 | 2.4441 | 36.74 | 2 | 59.4 | 4.9 | 7.4 | 1.0 |
| −1 2 1 | 2.4360 | 36.87 | 2 | 47.7 | 3.2 | 19.9 | 7.1 |
| 0 1 −3 | 2.4133 | 37.23 | 2 | 29.5 | 1.2 | 24.4 | 10.4 |
| 2 2 −1 | 2.3844 | 37.70 | 2 | 14.4 | 0.3 | 31.9 | 17.3 |
| 1 1 −3 | 2.3738 | 37.87 | 2 | 35.6 | 1.7 | 31.1 | 16.3 |
| −2 1 1 | 2.3699 | 37.94 | 2 | 60.6 | 4.8 | 19.9 | 6.6 |
| −1 2 2 | 2.3248 | 38.70 | 2 | 41.7 | 2.2 | 72.6 | 85.8 |
| 2 1 3 | 2.3035 | 39.07 | 2 | 34.7 | 1.5 | 44.7 | 31.9 |
| 0 1 4 | 2.3030 | 39.08 | 2 | 18.2 | 0.4 | 26.3 | 11.0 |
| 1 2 −2 | 2.2980 | 39.17 | 2 | 62.8 | 4.8 | 16.8 | 4.5 |
| 1 1 4 | 2.2326 | 40.37 | 2 | 51.7 | 3.0 | 19.5 | 5.8 |
| 0 0 4 | 2.2270 | 40.47 | 2 | 81.2 | 7.4 | 10.2 | 1.6 |
| 0 2 −2 | 2.2250 | 40.51 | 2 | 89.7 | 9.0 | 71.1 | 75.8 |
| 2 −1 1 | 2.2246 | 40.52 | 2 | 89.8 | 9.1 | 29.0 | 12.6 |
| 1 3 1 | 2.2245 | 40.52 | 2 | 72.0 | 5.8 | 20.7 | 6.4 |
| 2 2 3 | 2.2230 | 40.55 | 2 | 67.8 | 5.1 | 49.1 | 36.0 |
| −2 1 2 | 2.2148 | 40.71 | 2 | 48.7 | 2.6 | 40.7 | 24.6 |
| 1 3 2 | 2.1811 | 41.36 | 2 | 46.6 | 2.3 | 38.9 | 21.9 |
| 1 −2 1 | 2.1764 | 41.46 | 2 | 40.7 | 1.8 | 28.5 | 11.7 |
| 2 0 −3 | 2.1362 | 42.27 | 2 | 68.2 | 4.7 | 20.5 | 5.8 |
| 1 −1 3 | 2.1247 | 42.51 | 2 | 34.0 | 1.2 | 24.5 | 8.3 |
| 1 2 4 | 2.1146 | 42.73 | 2 | 70.3 | 4.9 | 56.3 | 43.2 |
| 3 1 1 | 2.1085 | 42.86 | 2 | 33.7 | 1.1 | 19.9 | 5.4 |
| 1 0 −4 | 2.1045 | 42.94 | 2 | 99.1 | 9.7 | 86.0 | 100.0 |
| 2 3 1 | 2.0924 | 43.20 | 2 | 105.0 | 10.7 | 56.8 | 43.1 |
| 2 0 3 | 2.0853 | 43.36 | 2 | 11.9 | 0.1 | 32.9 | 14.4 |
| 0 3 1 | 2.0791 | 43.49 | 2 | 86.5 | 7.2 | 40.6 | 21.8 |
| −1 1 4 | 2.0760 | 43.56 | 2 | 23.9 | 0.5 | 18.7 | 4.6 |
| 2 2 −2 | 2.0749 | 43.59 | 2 | 72.0 | 4.9 | 27.1 | 9.7 |
| 1 0 4 | 2.0716 | 43.66 | 2 | 68.4 | 4.4 | 9.5 | 1.2 |
| 0 3 2 | 2.0474 | 44.20 | 2 | 52.7 | 2.6 | 44.9 | 25.9 |
| 2 1 −3 | 2.0464 | 44.22 | 2 | 68.3 | 4.3 | 11.3 | 1.6 |
| 3 1 −1 | 2.0416 | 44.33 | 2 | 57.7 | 3.1 | 42.3 | 22.9 |
| 3 2 1 | 2.0416 | 44.33 | 2 | 43.9 | 1.8 | 16.8 | 3.6 |
| 1 3 3 | 2.0264 | 44.68 | 2 | 103.6 | 9.7 | 13.6 | 2.3 |
| 2 3 0 | 2.0220 | 44.79 | 2 | 51.5 | 2.4 | 47.7 | 28.5 |
| 3 2 0 | 2.0203 | 44.83 | 2 | 71.4 | 4.6 | 23.5 | 6.9 |
| 0 3 0 | 2.0027 | 45.24 | 2 | 69.9 | 4.3 | 22.3 | 6.2 |
| −2 1 3 | 1.9808 | 45.77 | 2 | 86.2 | 6.3 | 31.6 | 12.1 |
| 3 1 2 | 1.9793 | 45.81 | 2 | 122.5 | 12.8 | 19.9 | 4.8 |
| 3 0 −1 | 1.9614 | 46.25 | 2 | 88.2 | 6.5 | 29.1 | 10.0 |
| 3 2 2 | 1.9610 | 46.26 | 2 | 72.2 | 4.3 | 27.4 | 8.9 |
| 1 3 −1 | 1.9557 | 46.39 | 2 | 116.0 | 11.1 | 13.7 | 2.2 |
| 3 0 1 | 1.9413 | 46.76 | 2 | 89.8 | 6.6 | 52.6 | 32.2 |
| 0 1 −4 | 1.9241 | 47.20 | 2 | 101.9 | 8.3 | 22.8 | 6.0 |
| 2 3 3 | 1.9186 | 47.34 | 2 | 79.0 | 4.9 | 18.2 | 3.8 |
| 2 2 4 | 1.9175 | 47.37 | 2 | 74.8 | 4.4 | 26.6 | 8.0 |
| 3 2 −1 | 1.9059 | 47.68 | 2 | 20.0 | 0.3 | 45.8 | 23.6 |
| 3 1 −2 | 1.8725 | 48.58 | 2 | 86.6 | 5.6 | 29.9 | 9.8 |
| 0 2 −3 | 1.8718 | 48.60 | 2 | 84.2 | 5.3 | 18.6 | 3.8 |
| −2 2 1 | 1.8583 | 48.98 | 2 | 83.8 | 5.1 | 2.8 | 0.1 |
| 0 1 5 | 1.8513 | 49.17 | 2 | 104.5 | 7.9 | 15.8 | 2.7 |
| 0 3 −1 | 1.8490 | 49.24 | 2 | 69.8 | 3.5 | 22.7 | 5.5 |
| 3 0 −2 | 1.8410 | 49.47 | 2 | 50.6 | 1.8 | 23.5 | 5.9 |
| 2 −2 0 | 1.8282 | 49.84 | 2 | 55.6 | 2.2 | 22.6 | 5.3 |
| 1 3 4 | 1.8195 | 50.09 | 2 | 28.3 | 0.6 | 27.2 | 7.7 |
| 3 0 2 | 1.8081 | 50.43 | 2 | 60.1 | 2.5 | 40.5 | 16.8 |
| 0 0 5 | 1.7816 | 51.23 | 2 | 48.1 | 1.5 | 23.3 | 5.4 |
| 1 2 5 | 1.7745 | 51.45 | 2 | 85.7 | 4.8 | 29.5 | 8.7 |
| 2 0 4 | 1.7678 | 51.66 | 2 | 89.0 | 5.1 | 13.8 | 1.9 |
| 0 2 5 | 1.7571 | 52.00 | 2 | 83.8 | 4.5 | 25.0 | 6.1 |
| 2 −1 3 | 1.7491 | 52.26 | 2 | 42.0 | 1.1 | 19.9 | 3.8 |
| 0 3 4 | 1.7445 | 52.41 | 2 | 87.0 | 4.8 | 12.0 | 1.4 |
| 1 3 −2 | 1.7435 | 52.44 | 2 | 37.5 | 0.9 | 21.9 | 4.6 |
| 2 −2 1 | 1.7304 | 52.87 | 2 | 66.1 | 2.7 | 24.4 | 5.6 |
| −1 1 5 | 1.7294 | 52.90 | 2 | 72.4 | 3.2 | 26.2 | 6.5 |
| 1 −3 0 | 1.7276 | 52.96 | 2 | 77.8 | 3.7 | 20.1 | 3.8 |
| −2 2 3 | 1.7000 | 53.89 | 2 | 41.3 | 1.0 | 33.2 | 10.1 |
| 2 3 −2 | 1.6841 | 54.44 | 2 | 79.6 | 3.6 | 23.4 | 5.0 |
| 1 −2 3 | 1.6795 | 54.60 | 2 | 55.5 | 1.8 | 22.0 | 4.4 |
| 3 0 −3 | 1.6776 | 54.67 | 2 | 94.6 | 5.1 | 22.1 | 4.4 |
| 3 3 3 | 1.6775 | 54.67 | 2 | 92.9 | 4.9 | 17.5 | 2.8 |
| 3 −1 1 | 1.6639 | 55.15 | 2 | 139.4 | 10.9 | 47.2 | 19.8 |
| 1 4 2 | 1.6565 | 55.42 | 2 | 111.2 | 6.8 | 44.1 | 17.1 |
| 1 4 1 | 1.6518 | 55.59 | 2 | 53.0 | 1.5 | 20.2 | 3.6 |
| 2 2 5 | 1.6511 | 55.62 | 2 | 40.7 | 0.9 | 20.7 | 3.7 |
| 3 0 3 | 1.6405 | 56.01 | 2 | 65.3 | 2.3 | 29.4 | 7.5 |
| 2 4 1 | 1.6362 | 56.17 | 2 | 126.1 | 8.5 | 33.0 | 9.4 |
| 1 −3 1 | 1.6241 | 56.63 | 2 | 104.5 | 5.7 | 28.4 | 6.9 |
| 1 3 5 | 1.6100 | 57.17 | 2 | 77.5 | 3.1 | 31.7 | 8.4 |
| 1 1 −5 | 1.5857 | 58.13 | 2 | 35.9 | 0.6 | 21.0 | 3.6 |
| 4 2 0 | 1.5794 | 58.38 | 2 | 95.6 | 4.5 | 13.5 | 1.5 |
| 4 1 1 | 1.5791 | 58.39 | 2 | 67.7 | 2.3 | 24.6 | 4.9 |
| −3 1 3 | 1.5610 | 59.14 | 2 | 59.4 | 1.7 | 24.8 | 4.9 |
| 0 4 2 | 1.5578 | 59.27 | 2 | 88.3 | 3.7 | 14.7 | 1.7 |
| 2 0 −5 | 1.5483 | 59.67 | 2 | 72.6 | 2.5 | 25.2 | 5.0 |
| 2 2 −4 | 1.5418 | 59.95 | 2 | 84.2 | 3.3 | 30.5 | 7.2 |
| 1 3 −3 | 1.5400 | 60.03 | 2 | 84.0 | 3.3 | 29.5 | 6.8 |
| 4 1 2 | 1.5210 | 60.85 | 2 | 56.6 | 1.4 | 25.3 | 4.9 |
| −2 1 5 | 1.5206 | 60.87 | 2 | 83.3 | 3.1 | 25.8 | 5.1 |
| 2 0 5 | 1.5158 | 61.08 | 2 | 52.4 | 1.2 | 33.4 | 8.5 |
| 4 3 2 | 1.4767 | 62.88 | 2 | 58.7 | 1.4 | 22.9 | 3.8 |
| 3 4 3 | 1.4732 | 63.05 | 2 | 66.0 | 1.8 | 24.8 | 4.5 |
| 2 −3 0 | 1.4489 | 64.23 | 2 | 73.2 | 2.1 | 36.0 | 9.1 |
| 1 0 6 | 1.4332 | 65.02 | 2 | 104.9 | 4.3 | 54.5 | 20.5 |
| 4 3 3 | 1.4219 | 65.60 | 2 | 91.9 | 3.2 | 51.7 | 18.2 |
| 2 1 6 | 1.4092 | 66.27 | 2 | 49.9 | 0.9 | 23.1 | 3.6 |
| 1 4 5 | 1.4011 | 66.70 | 2 | 11.9 | 0.1 | 28.4 | 5.4 |
| 0 3 6 | 1.3875 | 67.45 | 2 | 110.6 | 4.4 | 46.1 | 14.0 |
| 2 −3 1 | 1.3850 | 67.58 | 2 | 40.4 | 0.6 | 26.7 | 4.7 |
| 3 3 −3 | 1.3833 | 67.68 | 2 | 64.0 | 1.5 | 43.6 | 12.4 |
| 4 0 −3 | 1.3520 | 69.47 | 2 | 65.3 | 1.4 | 32.4 | 6.6 |
| 1 −4 0 | 1.3505 | 69.55 | 2 | 67.1 | 1.5 | 40.8 | 10.5 |
| 2 −1 5 | 1.3453 | 69.86 | 2 | 44.3 | 0.7 | 23.9 | 3.6 |

### Limits

As a test, six supercells were drawn from the harmonic phonons' own distribution of displacements, with zero-point motion. This is the rms force that the harmonic constants miss in them, as a share of the whole, at the first of 100, 300 and 600 K where it passes 40%. The test's supercell is smaller than the phonons', and has harmonic constants of its own. A large share need not shift an element's mean frequency much.

| T (K) | All atoms of S131 | F | V | Sb | Ce |
| --- | --- | --- | --- | --- | --- |
| 600 | 46% | 49% | 43% | 39% | 43% |

Texture, absorption, anomalous scattering and diffuse scattering are left out. The neutron pattern is the nuclei's alone, with no magnetic lines. In S131 46% of the rms force at 600 K isn't harmonic, so its values at that temperature and above are rough. No separate long-range electric term is added to the phonons, so the splitting of longitudinal from transverse optical modes is missing at Γ and rough near it.

## Local structure and the atoms' vibrations of polymorph S131

The phonons here are calculated in the learned interatomic potential that was used for the structure search.

Total scattering and X-ray absorption fine structure see distances between atoms, blurred by vibration. Neighbours tend to move together, so the blur is less than their separate motions would give. For two atoms joined by the unit vector d, the mean square relative displacement is σ² = d·U₁·d + d·U₂·d − 2⟨(d·u₁)(d·u₂)⟩, where U is an atom's own mean square displacement and the last term is summed over all the phonons with their phases.

### Polymorph S131

The phonons are the learned potential's, from a supercell of 2875 atoms and a mesh of 10×10×6 wave vectors. Distances are those of its static structure, with no thermal expansion.

#### Near contacts

Each row is a set of contacts that symmetry makes equal, in the first shell of its two elements. Two elements are listed if their shortest distance is within 1.25 times the larger of their nearest-neighbour distances. A shell ends at the widest gap in their distances that begins within 1.35 times the shortest. σ² is in Å². The last column is the share of the two atoms' separate motion at 300 K that their moving together removes.

| Pair | Length (Å) | In the primitive cell | σ² at 20 K | σ² at 100 K | σ² at 200 K | σ² at 300 K | σ² at 450 K | σ² at 600 K | Correlation |
| --- | --- | --- | --- | --- | --- | --- | --- | --- | --- |
| V–F | 1.689 | 1 | 0.0016 | 0.0016 | 0.0016 | 0.0017 | 0.0020 | 0.0023 | 95% |
| V–F | 1.692 | 1 | 0.0015 | 0.0015 | 0.0015 | 0.0016 | 0.0018 | 0.0021 | 94% |
| V–F | 1.710 | 1 | 0.0016 | 0.0016 | 0.0016 | 0.0017 | 0.0019 | 0.0022 | 96% |
| V–F | 1.719 | 1 | 0.0016 | 0.0016 | 0.0016 | 0.0017 | 0.0020 | 0.0023 | 96% |
| V–F | 1.815 | 1 | 0.0021 | 0.0022 | 0.0024 | 0.0028 | 0.0035 | 0.0044 | 89% |
| V–F | 1.825 | 1 | 0.0021 | 0.0021 | 0.0022 | 0.0024 | 0.0029 | 0.0035 | 91% |
| V–F | 1.829 | 1 | 0.0021 | 0.0021 | 0.0022 | 0.0024 | 0.0030 | 0.0036 | 91% |
| V–F | 1.837 | 1 | 0.0022 | 0.0023 | 0.0025 | 0.0029 | 0.0036 | 0.0045 | 89% |
| V–F | 1.851 | 1 | 0.0023 | 0.0024 | 0.0026 | 0.0030 | 0.0038 | 0.0047 | 89% |
| V–F | 1.860 | 1 | 0.0023 | 0.0024 | 0.0026 | 0.0030 | 0.0038 | 0.0048 | 87% |
| V–F | 1.866 | 1 | 0.0023 | 0.0023 | 0.0025 | 0.0028 | 0.0035 | 0.0043 | 88% |
| V–F | 1.879 | 1 | 0.0025 | 0.0026 | 0.0029 | 0.0034 | 0.0044 | 0.0055 | 84% |
| V–F | 1.917 | 1 | 0.0027 | 0.0028 | 0.0031 | 0.0037 | 0.0049 | 0.0062 | 79% |
| V–F | 1.925 | 1 | 0.0029 | 0.0031 | 0.0038 | 0.0047 | 0.0063 | 0.0081 | 75% |
| V–F | 1.946 | 1 | 0.0027 | 0.0028 | 0.0033 | 0.0039 | 0.0052 | 0.0066 | 87% |
| V–F | 1.979 | 1 | 0.0035 | 0.0039 | 0.0052 | 0.0068 | 0.0094 | 0.0122 | 76% |
| V–F | 2.076 | 1 | 0.0033 | 0.0036 | 0.0046 | 0.0060 | 0.0082 | 0.0106 | 80% |
| V–F | 2.085 | 1 | 0.0034 | 0.0038 | 0.0049 | 0.0063 | 0.0087 | 0.0112 | 79% |
| Sb–F | 1.839 | 1 | 0.0014 | 0.0014 | 0.0015 | 0.0015 | 0.0018 | 0.0021 | 97% |
| Sb–F | 1.845 | 1 | 0.0015 | 0.0015 | 0.0015 | 0.0016 | 0.0018 | 0.0021 | 95% |
| Sb–F | 1.856 | 1 | 0.0015 | 0.0015 | 0.0015 | 0.0017 | 0.0019 | 0.0023 | 97% |
| Sb–F | 1.910 | 1 | 0.0018 | 0.0018 | 0.0018 | 0.0020 | 0.0025 | 0.0030 | 94% |
| Sb–F | 1.923 | 1 | 0.0018 | 0.0018 | 0.0019 | 0.0021 | 0.0026 | 0.0032 | 91% |
| Sb–F | 1.923 | 1 | 0.0018 | 0.0018 | 0.0019 | 0.0022 | 0.0027 | 0.0033 | 91% |
| Ce–F | 2.351 | 1 | 0.0029 | 0.0033 | 0.0043 | 0.0056 | 0.0078 | 0.0101 | 77% |
| Ce–F | 2.417 | 1 | 0.0037 | 0.0042 | 0.0058 | 0.0078 | 0.0111 | 0.0145 | 68% |
| Ce–F | 2.424 | 1 | 0.0037 | 0.0044 | 0.0061 | 0.0083 | 0.0119 | 0.0155 | 53% |
| Ce–F | 2.427 | 1 | 0.0032 | 0.0038 | 0.0053 | 0.0071 | 0.0101 | 0.0131 | 72% |
| Ce–F | 2.448 | 1 | 0.0031 | 0.0038 | 0.0055 | 0.0075 | 0.0106 | 0.0138 | 65% |
| Ce–F | 2.460 | 1 | 0.0042 | 0.0050 | 0.0073 | 0.0101 | 0.0145 | 0.0191 | 58% |
| Ce–F | 2.465 | 1 | 0.0044 | 0.0054 | 0.0081 | 0.0113 | 0.0162 | 0.0213 | 67% |
| Ce–F | 2.496 | 1 | 0.0044 | 0.0052 | 0.0076 | 0.0105 | 0.0152 | 0.0199 | 56% |
| Ce–F | 2.527 | 1 | 0.0038 | 0.0047 | 0.0070 | 0.0096 | 0.0138 | 0.0181 | 68% |

Where a shell is narrow, a measurement sees its thermal σ² and the static variance of its lengths added together. By kind, and split at any gap of over 0.2 Å, these are:

| Pair | Contacts in the primitive cell | Mean length (Å) | Static variance (Å²) | Thermal σ² at 20 K (Å²) | At 300 K | Range of lengths (Å) | Range of σ² at 300 K |
| --- | --- | --- | --- | --- | --- | --- | --- |
| V–F | 18 | 1.861 | 0.0129 | 0.0024 | 0.0034 | 1.689 to 2.085 | 0.0016 to 0.0068 |
| Sb–F | 6 | 1.883 | 0.0013 | 0.0016 | 0.0019 | 1.839 to 1.923 | 0.0015 to 0.0022 |
| Ce–F | 9 | 2.446 | 0.0023 | 0.0037 | 0.0086 | 2.351 to 2.527 | 0.0056 to 0.0113 |

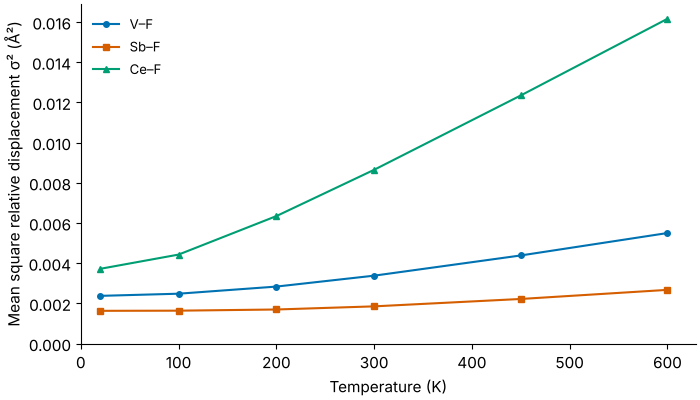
The mean σ² of each kind of near contact in S131. A stiff bond has a small value that rises slowly.

#### Pair distribution

Every pair within 13.5 Å adds a Gaussian of variance σ² at its distance. With ρᵢⱼ(r) the pairs of two elements per Å and per atom, each counted from both of its atoms, ρ the atoms per Å³ and w an element's weight, G(r) = Σ wᵢ·wⱼ·ρᵢⱼ(r)/(⟨w⟩²·r) − 4πr·ρ. Here ρ = 1/14.266. For X-rays w is taken as the atomic number, and for neutrons it is the natural element's scattering length in pymatgen's table. That length is negative for V, whose pairs with the other elements give negative peaks. At 300 K, in 1/Å²:

| r (Å) | X-rays | neutrons |
| --- | --- | --- |
| 1.20 | −1.06 | −1.06 |
| 1.30 | −1.15 | −1.15 |
| 1.40 | −1.23 | −1.23 |
| 1.50 | −1.32 | −1.32 |
| 1.60 | −1.30 | −1.42 |
| 1.70 | 0.37 | −1.66 |
| 1.80 | 2.18 | −0.82 |
| 1.90 | 4.06 | 0.12 |
| 2.00 | −0.35 | −1.55 |
| 2.10 | −1.38 | −1.89 |
| 2.20 | −1.64 | −1.83 |
| 2.30 | −0.67 | −1.00 |
| 2.40 | 1.20 | 1.09 |
| 2.50 | 1.51 | 3.46 |
| 2.60 | 0.72 | 5.26 |
| 2.70 | −0.16 | 4.64 |
| 2.80 | −1.04 | 2.29 |
| 2.90 | −1.58 | 0.68 |
| 3.00 | −1.82 | −0.10 |
| 3.10 | −1.90 | −0.66 |
| 3.20 | −1.81 | −1.11 |
| 3.30 | −1.59 | −1.37 |
| 3.40 | −1.17 | −1.56 |
| 3.50 | 0.57 | −1.57 |
| 3.60 | 1.23 | −1.24 |
| 3.70 | 0.52 | −0.64 |
| 3.80 | −0.68 | −0.57 |
| 3.90 | −0.37 | −0.80 |
| 4.00 | 1.54 | −1.08 |
| 4.10 | 1.77 | −1.12 |
| 4.20 | 0.44 | −1.02 |
| 4.30 | −0.22 | −0.75 |
| 4.40 | −0.46 | −0.22 |
| 4.50 | −0.28 | 0.46 |
| 4.60 | 0.03 | 1.04 |
| 4.70 | 0.40 | 1.41 |
| 4.80 | 0.62 | 1.53 |
| 4.90 | 0.38 | 1.33 |
| 5.00 | −0.26 | 0.94 |
| 5.10 | −0.75 | 0.71 |
| 5.20 | −0.71 | 0.59 |
| 5.30 | −0.33 | 0.36 |
| 5.40 | 0.08 | 0.05 |
| 5.50 | −0.21 | −0.29 |
| 5.60 | −0.75 | −0.55 |
| 5.70 | −0.82 | −0.69 |
| 5.80 | −0.74 | −0.86 |
| 5.90 | −0.94 | −1.05 |
| 6.00 | −1.12 | −1.06 |
| 6.10 | −0.96 | −0.85 |
| 6.20 | −0.48 | −0.56 |
| 6.30 | 0.26 | −0.25 |
| 6.40 | 1.40 | 0.15 |
| 6.50 | 2.90 | 0.62 |
| 6.60 | 3.29 | 0.84 |
| 6.70 | 1.84 | 0.63 |
| 6.80 | 0.21 | 0.42 |
| 6.90 | −0.44 | 0.60 |
| 7.00 | −0.23 | 1.02 |
| 7.10 | 0.37 | 1.26 |
| 7.20 | 0.84 | 1.11 |
| 7.30 | 1.04 | 0.72 |
| 7.40 | 1.10 | 0.28 |
| 7.50 | 0.47 | −0.20 |
| 7.60 | −0.48 | −0.66 |
| 7.70 | −0.95 | −0.93 |
| 7.80 | −1.07 | −0.94 |
| 7.90 | −0.98 | −0.79 |
| 8.00 | −0.70 | −0.64 |

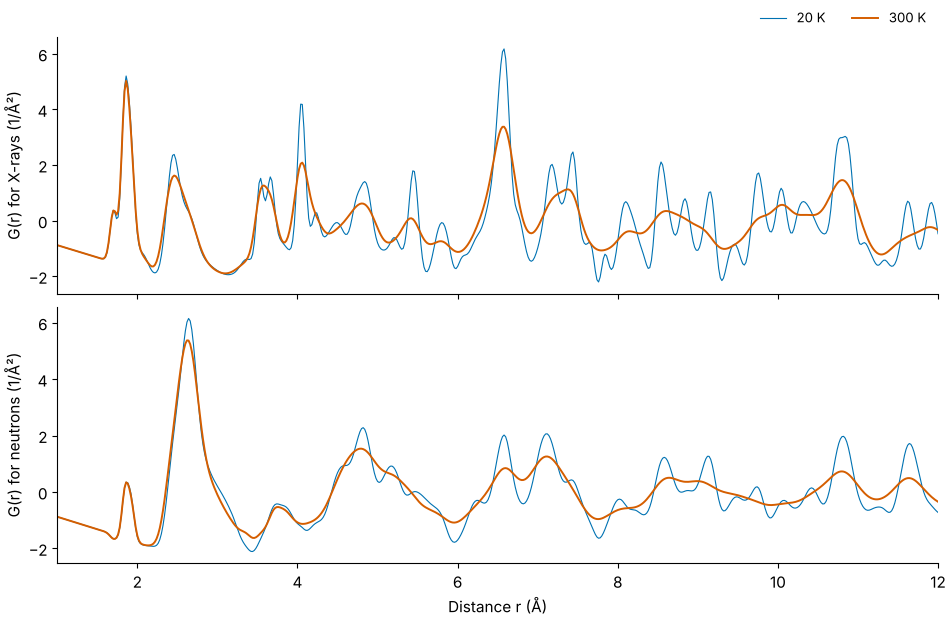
The reduced pair distribution function of S131 at 20 and 300 K, weighted for X-rays and for neutrons. The peaks' widths come from harmonic vibration alone, with no instrument's blur.

#### Kinetic energies and isotopes

An atom's kinetic energy K is half of its share of every mode's energy, and its mean force constant is its mass times its mean square angular frequency. K exceeds the classical 3kT/2 by an amount that, when hot, goes as the force constant over the mass, so among one element's sites the stiffest draws the heavy isotopes most. Modes too soft to count elsewhere are given their classical energy here. For a nominal isotope one unit heavier than the element's mean mass m, whether or not it has one, ln β = (K/kT − 3/2)/(m + 1), to first order in the mass. For the first site below at 300 K that is (49.811/25.852 − 1.5)/(19.00 + 1) = 21.34×10⁻³. Between two phases at equilibrium the difference of their 1000 ln β is the vibrational part of the fractionation, per thousand. In the heaviest elements the nucleus's size matters more.

| Element | Atoms | Nearest neighbour (Å) | K at 20 K (meV) | K at 300 K | K at 600 K | Force constant (N/m) | 1000 ln β at 300 K | At 600 K |
| --- | --- | --- | --- | --- | --- | --- | --- | --- |
| F | 1 | 1.719 | 30.670 | 49.811 | 83.699 | 193 | 21.34 | 5.94 |
| F | 1 | 1.829 | 28.116 | 47.225 | 82.081 | 140 | 16.34 | 4.38 |
| F | 1 | 1.917 | 31.312 | 48.238 | 82.562 | 154 | 18.30 | 4.84 |
| F | 1 | 1.815 | 29.667 | 48.100 | 82.561 | 155 | 18.03 | 4.84 |
| F | 1 | 1.710 | 30.085 | 49.813 | 83.742 | 195 | 21.34 | 5.98 |
| F | 1 | 1.910 | 31.943 | 48.992 | 83.026 | 169 | 19.76 | 5.29 |
| F | 1 | 1.845 | 30.309 | 49.770 | 83.634 | 190 | 21.26 | 5.88 |
| F | 1 | 1.879 | 27.310 | 46.310 | 81.533 | 122 | 14.57 | 3.85 |
| F | 1 | 1.851 | 31.000 | 48.138 | 82.520 | 153 | 18.10 | 4.80 |
| F | 1 | 1.689 | 30.896 | 50.294 | 84.027 | 204 | 22.27 | 6.26 |
| F | 1 | 1.925 | 29.590 | 47.208 | 81.991 | 136 | 16.31 | 4.29 |
| F | 1 | 1.860 | 29.217 | 47.514 | 82.203 | 143 | 16.90 | 4.49 |
| F | 1 | 1.856 | 31.397 | 49.871 | 83.640 | 190 | 21.46 | 5.88 |
| F | 1 | 1.692 | 28.692 | 49.742 | 83.774 | 197 | 21.21 | 6.01 |
| F | 1 | 1.837 | 30.379 | 47.952 | 82.441 | 151 | 17.74 | 4.72 |
| F | 1 | 1.923 | 32.791 | 49.457 | 83.274 | 177 | 20.66 | 5.53 |
| F | 1 | 1.825 | 29.727 | 47.780 | 82.369 | 149 | 17.41 | 4.65 |
| F | 1 | 1.923 | 32.802 | 49.405 | 83.239 | 176 | 20.56 | 5.50 |
| F | 1 | 1.839 | 31.196 | 50.141 | 83.846 | 197 | 21.98 | 6.08 |
| F | 1 | 1.866 | 28.109 | 46.936 | 81.888 | 133 | 15.78 | 4.19 |
| V | 1 | 1.689 | 33.949 | 51.239 | 84.400 | 573 | 9.28 | 2.55 |
| V | 1 | 1.692 | 34.235 | 51.180 | 84.363 | 570 | 9.24 | 2.53 |
| V | 1 | 1.710 | 34.138 | 51.712 | 84.756 | 607 | 9.63 | 2.68 |
| Sb | 1 | 1.839 | 23.539 | 46.655 | 81.882 | 866 | 2.48 | 0.68 |
| Ce | 1 | 2.351 | 12.696 | 40.584 | 78.479 | 207 | 0.49 | 0.13 |

### Limits

As a test, six supercells were drawn from the harmonic phonons' own distribution of displacements, with zero-point motion. This is the rms force that the harmonic constants miss in them, as a share of the whole, at the first of 100, 300 and 600 K where it passes 40%. The test's supercell is smaller than the phonons', and has harmonic constants of its own. A large share need not shift an element's mean frequency much.

| T (K) | All atoms of S131 | F | V | Sb | Ce |
| --- | --- | --- | --- | --- | --- |
| 600 | 46% | 49% | 43% | 39% | 43% |

The motion is harmonic, so the peaks are symmetric. These values have no error bar of their own. The potential has no spins, so magnetic order, its heat capacity and its coupling to the lattice are left out. In S131 46% of the rms force at 600 K isn't harmonic, so its values at that temperature and above are rough. No separate long-range electric term is added to the phonons, so the splitting of longitudinal from transverse optical modes is missing at Γ and rough near it.
